# Simulated properties of CeV3SbF20, polymorph S9

The nominal charges in CeV3SbF20 are Ce +3, V +4, Sb +5 and F -1. A structure search gave the polymorphs and their orderings their names. “The learned potential” is the interatomic potential of that search. Our DFT code, like VASP, is a plane-wave DFT code. r²SCAN+EpsX is a hybrid whose share of exact exchange is set by the crystal's calculated ε∞. These logs supplement a report on the compound, whose other calculations supply the inputs that aren't derived here.

S9, an ordered state, as partly relaxed in r²SCAN+rVV10 with no U, in fractional coordinates:
P1; a 8.155, b 8.669, c 11.275, α 96.6, β 109.8, γ 104.8
Ce 0.139 0.078 0.518
Ce 0.116 0.062 0.021
V 0.884 0.280 0.726
V 0.555 0.231 0.383
V 0.763 0.824 0.643
V 0.901 0.301 0.230
V 0.545 0.228 0.891
V 0.825 0.856 0.171
Sb 0.276 0.659 0.607
Sb 0.302 0.650 0.091
F 0.535 0.424 0.401
F 0.643 0.068 0.385
F 0.049 0.540 0.027
F 0.369 0.470 0.144
F 0.971 0.895 0.604
F 0.752 0.054 0.677
F 0.622 0.815 0.488
F 0.258 0.850 0.531
F 0.326 0.576 0.468
F 0.719 0.303 0.074
F 0.373 0.141 0.444
F 0.311 0.743 0.251
F 0.051 0.250 0.380
F 0.716 0.300 0.570
F 0.769 0.628 0.646
F 0.545 0.775 0.693
F 0.928 0.896 0.820
F 0.018 0.503 0.269
F 0.386 0.155 0.213
F 0.040 0.247 0.137
F 0.540 0.426 0.905
F 0.622 0.060 0.891
F 0.021 0.562 0.524
F 0.313 0.477 0.677
F 0.820 0.886 0.010
F 0.779 0.066 0.184
F 0.562 0.789 0.153
F 0.242 0.842 0.033
F 0.331 0.597 0.936
F 0.740 0.326 0.312
F 0.370 0.152 0.722
F 0.261 0.776 0.751
F 0.034 0.232 0.877
F 0.361 0.146 0.951
F 0.800 0.653 0.137
F 0.886 0.892 0.351
F 0.071 0.957 0.216
F 0.007 0.482 0.765
F 0.725 0.308 0.809
F 0.018 0.220 0.632
Ce has 7 or 8 F at 2.29–2.58 Å; V has 6 F at 1.69–2.02 Å; Sb has 6 F at 1.86–2.00 Å.
By those neighbours, no two Ce share an anion; the V polyhedra share corners with one another and form chains; no two Sb share an anion. All the bonds between cations and anions together form sheets.

A calculation below may use another cell or other axes, or relax the structure again.

## Magnetism of CeV3SbF20, polymorph S9

These runs look for the magnetic ground state. They fix a Hubbard U, try several fillings of the open shells, and go on to compare spin orders where there are any to compare.

Starting structure, polymorph S9, from a relaxation in r²SCAN+rVV10 that didn't meet its tolerances
atoms  volume (Å³ an atom)
50     14.150

Our DFT code, linear response in r²SCAN+U, polymorph S9, in a first state, with U in = Ce 4.0 eV, V 4.0 eV, cell repeated 1×1×1
Crystal: 50 atoms, lattice volume = 707.490 Å³
V (atom 40 and its equivalents): n₀ = 2.8000, χ₀ = -0.3089 eV⁻¹, χ = -0.1188 eV⁻¹, U = 5.177 eV
V (atom 41 and its equivalents): n₀ = 2.8329, χ₀ = -0.3084 eV⁻¹, χ = -0.1178 eV⁻¹, U = 5.245 eV
V (atom 42 and its equivalents): n₀ = 2.8362, χ₀ = -0.3088 eV⁻¹, χ = -0.1177 eV⁻¹, U = 5.259 eV
V (atom 43 and its equivalents): n₀ = 2.7965, χ₀ = -0.3111 eV⁻¹, χ = -0.1188 eV⁻¹, U = 5.203 eV
V (atom 44 and its equivalents): n₀ = 2.8334, χ₀ = -0.3071 eV⁻¹, χ = -0.1177 eV⁻¹, U = 5.243 eV
V (atom 45 and its equivalents): n₀ = 2.8219, χ₀ = -0.3106 eV⁻¹, χ = -0.1185 eV⁻¹, U = 5.223 eV
Ce (atom 48 and its equivalents): n₀ = 1.1321, χ₀ = -0.0268 eV⁻¹, χ = -0.0243 eV⁻¹, U = 3.849 eV
Ce (atom 49 and its equivalents): n₀ = 1.1245, χ₀ = -0.0267 eV⁻¹, χ = -0.0241 eV⁻¹, U = 4.009 eV

Our DFT code, linear response in r²SCAN+U, polymorph S9, in the lowest state of the search below, with U in = Ce 3.93 eV, V 5.23 eV, cell repeated 1×1×1
Crystal: 50 atoms, lattice volume = 707.490 Å³
V (atom 40 and its equivalents): n₀ = 2.7557, χ₀ = -0.2983 eV⁻¹, χ = -0.1172 eV⁻¹, U = 5.179 eV
V (atom 41 and its equivalents): n₀ = 2.7900, χ₀ = -0.2990 eV⁻¹, χ = -0.1164 eV⁻¹, U = 5.244 eV
V (atom 42 and its equivalents): n₀ = 2.7935, χ₀ = -0.2991 eV⁻¹, χ = -0.1162 eV⁻¹, U = 5.261 eV
V (atom 43 and its equivalents): n₀ = 2.7522, χ₀ = -0.3005 eV⁻¹, χ = -0.1172 eV⁻¹, U = 5.205 eV
V (atom 44 and its equivalents): n₀ = 2.7907, χ₀ = -0.2979 eV⁻¹, χ = -0.1163 eV⁻¹, U = 5.243 eV
V (atom 45 and its equivalents): n₀ = 2.7787, χ₀ = -0.3009 eV⁻¹, χ = -0.1170 eV⁻¹, U = 5.225 eV
Ce (atom 48 and its equivalents): n₀ = 1.1329, χ₀ = -0.0268 eV⁻¹, χ = -0.0243 eV⁻¹, U = 3.822 eV
Ce (atom 49 and its equivalents): n₀ = 1.1254, χ₀ = -0.0266 eV⁻¹, χ = -0.0241 eV⁻¹, U = 3.966 eV

U by element, polymorph S9. The U used comes from the state before the last search, as the mean over that element's sites, and the last column is how far it moves when recalculated in that search's lowest state
element  U used (eV)  from             change (eV)
Ce       3.93         linear response  -0.04
V        5.23         linear response  0.0

Occupation-matrix control in r²SCAN+U, polymorph S9, V with 1 electrons: 5 of 5 starts converged (the shell has 5 high-spin fillings), and the lowest 5 are listed
start            above lowest (eV an ion)  gap (eV)  moments (μB)
↑ xz, ↓ none     0.0000                    1.28      V |m| 0.77 to 0.78 Ce +0.94,+0.94
↑ yz, ↓ none     0.0000                    1.28      V |m| 0.77 to 0.78 Ce +0.94,+0.94
↑ x2-y2, ↓ none  0.0000                    1.28      V |m| 0.77 to 0.78 Ce +0.94,+0.94
↑ xy, ↓ none     0.1107                    1.28      V |m| 0.75 to 0.79 Ce +0.94,+0.94
↑ z2, ↓ none     0.1107                    1.28      V |m| 0.75 to 0.79 Ce +0.94,+0.94

Occupation-matrix control in r²SCAN+U, polymorph S9, Ce with 1 electrons: 11 of 11 starts converged (its two orbital bases give 11 distinct high-spin fillings), and the lowest 10 are listed.

start                above lowest (eV an ion)  gap (eV)  moments (μB)
↑ xz2, ↓ none        0.0000                    1.28      V |m| 0.77 to 0.78 Ce +0.94,+0.94
↑ y(3x2-y2), ↓ none  0.0000                    1.28      V |m| 0.77 to 0.78 Ce +0.94,+0.94
↑ z(x2-y2), ↓ none   0.0000                    1.28      V |m| 0.77 to 0.78 Ce +0.94,+0.94
↑ x(y2-z2), ↓ none   0.0000                    1.28      V |m| 0.77 to 0.78 Ce +0.94,+0.94
↑ yz2, ↓ none        0.0049                    1.29      V |m| 0.77 to 0.78 Ce +0.94,+0.94
↑ y(z2-x2), ↓ none   0.0049                    1.29      V |m| 0.77 to 0.78 Ce +0.94,+0.94
↑ xyz, ↓ none        0.1420                    1.07      V |m| 0.77 to 0.79 Ce +0.93,+0.94
↑ z3, ↓ none         0.1712                    0.95      V |m| 0.77 to 0.79 Ce +0.93,+0.93
↑ x3, ↓ none         0.1727                    0.94      V |m| 0.77 to 0.79 Ce +0.93,+0.93
↑ y3, ↓ none         0.1783                    0.95      V |m| 0.77 to 0.78 Ce +0.93,+0.93

U-ramping in r²SCAN+U, polymorph S9
share of U  E (eV)        gap (eV)
0           -76111.64735  0.069
0.1         -76109.10609  0.075
0.2         -76106.60056  0.082
0.4         -76101.6908   0.11
0.6         -76096.91821  0.274
0.8         -76092.25867  0.761
1           -76087.69301  1.275

The routes to the ground state at that U, polymorph S9. Each is named for its start, which the run is free to leave. The fillings tried have the nominal charge's count of electrons, or one within an electron of it. Where none of them beat the state that the search began with, an element's lowest filling is that state's
route                          E (eV)        gap (eV)  moments (μB)
lowest of all                  -76087.71263  1.329     V +0.77,+0.78,+0.77,-0.77,+0.78,+0.77 Ce +0.94,+0.94
each element's lowest filling  -76087.70571  1.28      V +0.77,+0.78,+0.77,+0.77,+0.78,+0.77 Ce +0.94,+0.94
Our code's search              -76087.71263  1.329     V +0.77,+0.78,+0.77,-0.77,+0.78,+0.77 Ce +0.94,+0.94
U-ramping                      -76087.69301  1.275     V +0.77,+0.78,+0.77,+0.77,+0.78,+0.77 Ce +0.94,+0.94

Unlike fillings after relaxation of the cell and atoms in r²SCAN+U+D4, polymorph S9. The spin orders are calculated on filling 3
state      atoms  volume (Å³ an atom)  space group  E (eV)        gap (eV)  moments (μB)
filling 1  50     14.549               P1           -76090.07799  1.92      V +0.77,+0.79,+0.78,+0.77,+0.79,+0.77 Ce +0.94,+0.94
filling 2  50     14.541               P1           -76090.0733   1.932     V +0.77,+0.79,+0.78,+0.77,+0.79,+0.77 Ce +0.94,+0.94
filling 3  50     14.548               P1           -76090.07803  1.92      V +0.77,+0.79,+0.78,+0.77,+0.79,+0.77 Ce +0.94,+0.94

The primitive cell to which the supercells and wavevectors below refer, and its spins, polymorph S9
a =   8.2483  -0.0130   0.0072  (Å; length 8.248)
b =  -2.2468   8.4460   0.0014  (Å; length 8.740)
c =  -3.8420  -2.3528  10.4417  (Å; length 11.372)
element  fractional position   moment (μB)
V        0.8828 0.2790 0.7256  +0.77
V        0.5556 0.2313 0.3834  +0.79
V        0.7624 0.8231 0.6439  +0.78
V        0.9016 0.3001 0.2301  +0.77
V        0.5470 0.2294 0.8904  +0.79
V        0.8244 0.8563 0.1723  +0.77
Ce       0.1395 0.0778 0.5189  +0.94
Ce       0.1204 0.0628 0.0209  +0.94

Collinear spin orders in r²SCAN+U, polymorph S9, with the occupation matrices held (which in tests changed such energies by up to about a third): the lowest 14 of 38, each against parallel spins in its own supercell (rows of the matrix on the primitive cell)
supercell    spins             above parallel (meV a primitive cell)  gap (eV)
100/010/001  uduudddd          -11.022                                1.97
100/010/001  uduuduud          -10.412                                1.93
100/010/001  uduududd          -10.078                                1.93
100/010/001  uddududu          -10.020                                1.92
100/020/001  uduududddudduduu  -10.008                                1.96
110/020/001  uduuduuududduddd  -10.003                                1.96
200/010/001  duuduudduddudduu  -9.997                                 1.97
100/010/001  uddudddd          -9.995                                 1.97
100/010/001  uddudddu          -9.589                                 1.97
110/020/001  uduududududdudud  -9.507                                 1.96
101/010/002  ddduuuuduuuddddu  -9.412                                 1.93
100/010/001  uddudduu          -9.332                                 1.97
110/020/001  uduududddudduduu  -9.035                                 1.96
200/010/001  udduddddduuduuuu  -9.031                                 1.97

The order that is called the lowest from here on, polymorph S9
uduudddd in 100/010/001

Our DFT code, HSE06, polymorph S9, the lowest order, run in supercell 100/010/001
Crystal: 50 atoms, lattice volume = 727.410 Å³
Magnetization: -2.0000 μB (205.0000 up, 207.0000 down)
Absolute magnetization: 8.9494 μB (∫|ρ↑−ρ↓|, with the PAW one-centre terms)
E sigma→0 (E₀):  -75965.762834 eV

Our DFT code, HSE06, polymorph S9, a rival (uduuduud in 100/010/001), run in supercell 100/010/001
Crystal: 50 atoms, lattice volume = 727.410 Å³
Magnetization: 2.0000 μB (207.0000 up, 205.0000 down)
Absolute magnetization: 8.9588 μB (∫|ρ↑−ρ↓|, with the PAW one-centre terms)
E sigma→0 (E₀):  -75965.762149 eV

That rival above the lowest order, polymorph S9. It is the closest among the orders that fit one supercell with the lowest, kept their moments before the hybrid and differ from it in the fitted pairs' alignments. The hybrid's difference is rounded to a hundredth of a meV
functional  meV a primitive cell
r²SCAN+U    0.610
HSE06       0.680

The lowest order after its own relaxation in r²SCAN+U+D4, polymorph S9
state         atoms  volume (Å³ an atom)  space group  E (eV)        gap (eV)  moments (μB)
lowest order  50     14.537               P1           -76090.08942  1.972     V +0.77,-0.79,+0.78,+0.76,-0.79,-0.77 Ce -0.94,-0.94



Our DFT code, the run with spin–orbit coupling, polymorph S9. Fully relativistic potentials give this energy a zero of its own.
r²SCAN+U gives a shell that isn't half full too little orbital moment, in an f shell by several times, so its orbital and total moments here are unreliable
Magnetization: |M| = 1.9807 μB,  M = (-1.9807, -0.0002, -0.0002) μB
E sigma→0 (E₀):  -76029.988502 eV
--- Hubbard shell moments (per corrected site; Tr N in electrons; μ in μ_B) ---
  shell 0 (V): Tr N=2.7526  μ_S=(+1.0308, -0.0001, -0.0000)  μ_L=(-0.0206, +0.0002, +0.0012)  μ=(+1.0103, +0.0001, +0.0012)
  shell 1 (V): Tr N=2.7820  μ_S=(-1.0590, -0.0000, +0.0000)  μ_L=(+0.0183, -0.0034, -0.0002)  μ=(-1.0407, -0.0034, -0.0001)
  shell 2 (V): Tr N=2.7875  μ_S=(+1.0360, +0.0001, +0.0001)  μ_L=(-0.0230, +0.0006, -0.0040)  μ=(+1.0130, +0.0007, -0.0039)
  shell 3 (V): Tr N=2.7532  μ_S=(+1.0246, -0.0000, -0.0000)  μ_L=(-0.0223, -0.0008, +0.0007)  μ=(+1.0023, -0.0008, +0.0006)
  shell 4 (V): Tr N=2.7809  μ_S=(-1.0609, -0.0000, +0.0000)  μ_L=(+0.0180, -0.0029, -0.0002)  μ=(-1.0429, -0.0030, -0.0002)
  (the other shells' lines are left out)

Our DFT code, high-frequency dielectric tensor by linear response in HSE06, polymorph S9, and the hybrid's share of exact exchange
  2.274   -0.006   -0.009
 -0.006    2.283   -0.013
 -0.010   -0.013    2.284
3 / trace = 3 / 6.841 = 0.439

On the structure relaxed in r2SCAN+EpsX+D4, polymorph S9 (50 atoms, P1, 13.974 Å³ an atom). The gaps are between the points of a coarse k-mesh, and so are upper limits
method and order                E (eV)        gap (eV)  net moment (μB)  moments (μB)
r2SCAN+EpsX+D4, lowest order    -76067.19401  6.077     -2.0             V +0.74,-0.76,+0.74,+0.73,-0.76,-0.74 Ce -0.95,-0.95
r2SCAN+EpsX+D4, parallel spins  -76067.17585  6.019     8.0              V +0.74,+0.76,+0.74,+0.73,+0.76,+0.74 Ce +0.95,+0.95
HSE06+D4, lowest order          -75969.9744   2.209     -2.0             V +0.71,-0.73,+0.71,+0.71,-0.73,-0.71 Ce -0.94,-0.94

The lowest order's own cell after that relaxation, and its moments over 0.3 μB, polymorph S9
a =   8.2697  -0.0329   0.0379  (Å; length 8.270)
b =  -2.2733   8.1942  -0.0736  (Å; length 8.504)
c =  -3.8073  -2.3539  10.3232  (Å; length 11.252)
element  fractional position   moment (μB)
V        0.8787 0.2792 0.7288  +0.74
V        0.5552 0.2333 0.3856  -0.76
V        0.7723 0.8198 0.6436  +0.74
V        0.8969 0.3034 0.2304  +0.73
V        0.5447 0.2324 0.8943  -0.76
V        0.8233 0.8567 0.1733  -0.74
Ce       0.1451 0.0938 0.5247  -0.95
Ce       0.1206 0.0663 0.0238  -0.95

### Limits

An order is the lowest only among the collinear ones that were tried, and on the one state of the open shells that they started from. Any temperature is for classical spins with fitted couplings. For an open f shell that isn't half filled, those leave out the shell's large anisotropy, and the temperature is no prediction.

## Thermal conductivity of the lattice of polymorph S9

The phonons here are calculated in the learned interatomic potential that was used for the structure search.

Phonons carry heat in two ways. Each mode travels as a particle until it is scattered, which gives κ = Σ c·v·v·τ/V from its heat capacity c, group velocity v and lifetime τ. Where branches lie closer together than their widths, heat also passes between them like a wave. That second part, the coherence, comes from the terms of the Green–Kubo formula that join two different branches at one wave vector, each weighted by a Lorentzian of their difference in frequency with the sum of their widths. It is negligible in simple crystals, but its share grows with temperature, and it can dominate in large or soft cells. Both need the modes' widths, and so the cubic part of the energy.

### Polymorph S9

The structure (50 atoms in the primitive cell) is at rest in the potential, and its harmonic constants come from a supercell of 3050 atoms.

#### How anharmonic it is

Six supercells were drawn at each temperature from the harmonic phonons' own distribution of displacements, with zero-point motion and without modes under 0.3 THz. The measure is the rms of the force that the harmonic constants miss, over the rms of the whole force. The test's supercell is smaller than the phonons', and has harmonic constants of its own. Perturbation theory is taken here to be rough where that passes 0.4.

| T (K) | All atoms | F | V | Sb | Ce |
| --- | --- | --- | --- | --- | --- |
| 100 | 0.207 | 0.210 | 0.205 | 0.195 | 0.251 |
| 300 | 0.381 | 0.421 | 0.319 | 0.323 | 0.409 |
| 600 | 0.502 | 0.552 | 0.427 | 0.365 | 0.488 |

#### Third-order force constants

Each atom of the primitive cell was moved by ±0.03 Å along each axis, together with each atom within 5.22 Å of it, in a supercell of 150 atoms. That took 77,400 supercells. From the force F on a third atom, Φ = −[F(+,+) − F(+,−) − F(−,+) + F(−,−)]/(4h²), where h is the step. The constants were kept for the 45,638 ordered sets of three atoms, the first in the primitive cell, that all lie within that range of one another. They should not depend on the order of the three, and averaging over the orders changed them by 0.33%. They should also sum to zero over any one atom, since moving the whole crystal costs nothing. The cut-off breaks that rule slightly, and restoring it changed them by 1.07%.

#### Widths

A mode decays into two others, or merges with one, at a rate given by the golden rule, and its width is that rate over 2π. The sum runs over a mesh of 100 wave vectors, of which 51 are distinct, with tetrahedra for the conservation of energy. Natural isotopes add a width that doesn't depend on temperature. Widths here are full widths in THz, and a lifetime is τ = 1/(2π × width). These are the optical modes at Γ. The rule fails for a mode that is wider than its frequency, and overstates the isotopes' width in a flat branch. No separate long-range electric term is added to the phonons, so the splitting of longitudinal from transverse optical modes is missing at Γ and rough near it.

| Mode | THz | Width at 100 K | 300 K | 600 K | From isotopes | Lifetime at 300 K (ps) |
| --- | --- | --- | --- | --- | --- | --- |
| 4 | 0.97 | 0.0467 | 0.1503 | 0.3032 | 0.0000 | 1.06 |
| 5 | 1.17 | 0.0787 | 0.2485 | 0.5001 | 0.0000 | 0.640 |
| 6 | 1.43 | 0.0951 | 0.3105 | 0.6272 | 0.0000 | 0.512 |
| 7 | 1.48 | 0.0877 | 0.2807 | 0.5663 | 0.0000 | 0.567 |
| 8 | 1.63 | 0.0471 | 0.1574 | 0.3191 | 0.0000 | 1.01 |
| 9 | 1.66 | 0.0360 | 0.1183 | 0.2393 | 0.0001 | 1.34 |
| 10 | 1.78 | 0.0613 | 0.1989 | 0.4021 | 0.0000 | 0.800 |
| 11 | 1.85 | 0.0566 | 0.1822 | 0.3680 | 0.0000 | 0.873 |
| 12 | 1.93 | 0.0987 | 0.3203 | 0.6473 | 0.0000 | 0.497 |
| 13 | 1.99 | 0.0679 | 0.2185 | 0.4411 | 0.0000 | 0.728 |
| 14 | 2.04 | 0.0852 | 0.2821 | 0.5710 | 0.0000 | 0.564 |
| 15 | 2.11 | 0.0588 | 0.1914 | 0.3870 | 0.0000 | 0.831 |
| 16 | 2.17 | 0.0552 | 0.1836 | 0.3720 | 0.0000 | 0.867 |
| 17 | 2.26 | 0.0956 | 0.3075 | 0.6208 | 0.0000 | 0.518 |
| 18 | 2.36 | 0.1115 | 0.3549 | 0.7157 | 0.0000 | 0.448 |
| 19 | 2.37 | 0.1136 | 0.3688 | 0.7449 | 0.0000 | 0.432 |
| 20 | 2.57 | 0.0862 | 0.2818 | 0.5706 | 0.0000 | 0.565 |
| 21 | 2.58 | 0.0828 | 0.2683 | 0.5427 | 0.0000 | 0.593 |
| 22 | 2.75 | 0.0668 | 0.2183 | 0.4421 | 0.0000 | 0.729 |
| 23 | 2.88 | 0.0707 | 0.2364 | 0.4800 | 0.0000 | 0.673 |
| 24 | 2.89 | 0.0944 | 0.3054 | 0.6184 | 0.0000 | 0.521 |
| 25 | 3.02 | 0.0830 | 0.2763 | 0.5613 | 0.0000 | 0.576 |
| 26 | 3.06 | 0.0769 | 0.2599 | 0.5311 | 0.0000 | 0.612 |
| 27 | 3.22 | 0.0877 | 0.2898 | 0.5892 | 0.0000 | 0.549 |
| 28 | 3.35 | 0.1206 | 0.3855 | 0.7790 | 0.0000 | 0.413 |
| 29 | 3.43 | 0.0799 | 0.2687 | 0.5470 | 0.0000 | 0.592 |
| 30 | 3.57 | 0.1184 | 0.3765 | 0.7609 | 0.0000 | 0.423 |
| 31 | 3.62 | 0.0865 | 0.2835 | 0.5758 | 0.0000 | 0.561 |
| 32 | 3.67 | 0.1326 | 0.4184 | 0.8449 | 0.0000 | 0.380 |
| 33 | 3.74 | 0.1045 | 0.3393 | 0.6890 | 0.0000 | 0.469 |
| 34 | 3.83 | 0.0931 | 0.3033 | 0.6157 | 0.0000 | 0.525 |
| 35 | 3.95 | 0.0985 | 0.3225 | 0.6554 | 0.0000 | 0.493 |
| 36 | 4.05 | 0.0964 | 0.3179 | 0.6475 | 0.0001 | 0.500 |
| 37 | 4.09 | 0.0933 | 0.3205 | 0.6567 | 0.0000 | 0.497 |
| 38 | 4.16 | 0.0820 | 0.2801 | 0.5763 | 0.0000 | 0.568 |
| 39 | 4.28 | 0.0922 | 0.2972 | 0.6035 | 0.0001 | 0.535 |
| 40 | 4.40 | 0.1383 | 0.4390 | 0.8904 | 0.0000 | 0.363 |
| 41 | 4.44 | 0.1095 | 0.3509 | 0.7119 | 0.0000 | 0.454 |
| 42 | 4.51 | 0.0851 | 0.2843 | 0.5800 | 0.0000 | 0.560 |
| 43 | 4.67 | 0.1155 | 0.3707 | 0.7519 | 0.0000 | 0.429 |
| 44 | 4.84 | 0.0833 | 0.2732 | 0.5574 | 0.0000 | 0.583 |
| 45 | 4.89 | 0.0991 | 0.3209 | 0.6520 | 0.0000 | 0.496 |
| 46 | 4.92 | 0.0792 | 0.2552 | 0.5174 | 0.0000 | 0.624 |
| 47 | 4.98 | 0.1096 | 0.3464 | 0.7015 | 0.0000 | 0.459 |
| 48 | 5.02 | 0.0787 | 0.2605 | 0.5320 | 0.0000 | 0.611 |
| 49 | 5.12 | 0.0919 | 0.2967 | 0.6025 | 0.0000 | 0.536 |
| 50 | 5.24 | 0.0893 | 0.2852 | 0.5792 | 0.0000 | 0.558 |
| 51 | 5.39 | 0.0999 | 0.3361 | 0.6864 | 0.0000 | 0.474 |
| 52 | 5.48 | 0.1049 | 0.3286 | 0.6653 | 0.0000 | 0.484 |
| 53 | 5.55 | 0.0952 | 0.3083 | 0.6288 | 0.0000 | 0.516 |
| 54 | 5.67 | 0.0927 | 0.3002 | 0.6112 | 0.0000 | 0.530 |
| 55 | 5.77 | 0.1045 | 0.3329 | 0.6760 | 0.0000 | 0.478 |
| 56 | 5.84 | 0.1090 | 0.3366 | 0.6822 | 0.0000 | 0.473 |
| 57 | 5.91 | 0.1067 | 0.3355 | 0.6821 | 0.0000 | 0.474 |
| 58 | 5.98 | 0.0996 | 0.3234 | 0.6616 | 0.0000 | 0.492 |
| 59 | 6.07 | 0.1346 | 0.4155 | 0.8424 | 0.0000 | 0.383 |
| 60 | 6.18 | 0.0940 | 0.2929 | 0.5964 | 0.0000 | 0.543 |
| 61 | 6.27 | 0.0881 | 0.2797 | 0.5703 | 0.0000 | 0.569 |
| 62 | 6.34 | 0.0897 | 0.2912 | 0.5981 | 0.0000 | 0.546 |
| 63 | 6.47 | 0.0841 | 0.2693 | 0.5488 | 0.0000 | 0.591 |
| 64 | 6.64 | 0.0935 | 0.2920 | 0.5937 | 0.0000 | 0.545 |
| 65 | 6.71 | 0.0925 | 0.2902 | 0.5901 | 0.0000 | 0.549 |
| 66 | 6.77 | 0.0953 | 0.2933 | 0.5940 | 0.0000 | 0.543 |
| 67 | 6.84 | 0.0939 | 0.2825 | 0.5696 | 0.0000 | 0.563 |
| 68 | 6.88 | 0.0724 | 0.2270 | 0.4610 | 0.0000 | 0.701 |
| 69 | 7.05 | 0.1103 | 0.3275 | 0.6591 | 0.0000 | 0.486 |
| 70 | 7.10 | 0.0683 | 0.2136 | 0.4349 | 0.0000 | 0.745 |
| 71 | 7.32 | 0.1172 | 0.3426 | 0.6911 | 0.0000 | 0.464 |
| 72 | 7.47 | 0.0733 | 0.2134 | 0.4299 | 0.0000 | 0.746 |
| 73 | 7.58 | 0.1089 | 0.3170 | 0.6399 | 0.0000 | 0.502 |
| 74 | 7.60 | 0.0638 | 0.1844 | 0.3701 | 0.0000 | 0.863 |
| 75 | 7.78 | 0.0942 | 0.2731 | 0.5499 | 0.0001 | 0.583 |
| 76 | 7.80 | 0.0766 | 0.2228 | 0.4477 | 0.0001 | 0.714 |
| 77 | 7.91 | 0.0814 | 0.2399 | 0.4849 | 0.0003 | 0.663 |
| 78 | 8.00 | 0.0690 | 0.2030 | 0.4118 | 0.0002 | 0.783 |
| 79 | 8.09 | 0.0961 | 0.2732 | 0.5495 | 0.0001 | 0.582 |
| 80 | 8.16 | 0.0637 | 0.1784 | 0.3574 | 0.0005 | 0.889 |
| 81 | 8.24 | 0.0630 | 0.1852 | 0.3753 | 0.0003 | 0.858 |
| 82 | 8.25 | 0.0526 | 0.1468 | 0.2941 | 0.0002 | 1.08 |
| 83 | 8.35 | 0.0975 | 0.2842 | 0.5733 | 0.0001 | 0.560 |
| 84 | 8.45 | 0.0911 | 0.2657 | 0.5376 | 0.0000 | 0.599 |
| 85 | 8.68 | 0.0946 | 0.2712 | 0.5476 | 0.0000 | 0.587 |
| 86 | 8.70 | 0.1114 | 0.3276 | 0.6619 | 0.0003 | 0.485 |
| 87 | 8.71 | 0.1023 | 0.3006 | 0.6092 | 0.0000 | 0.529 |
| 88 | 8.92 | 0.0891 | 0.2509 | 0.5034 | 0.0001 | 0.634 |
| 89 | 9.02 | 0.0932 | 0.2664 | 0.5394 | 0.0000 | 0.597 |
| 90 | 9.08 | 0.1470 | 0.4256 | 0.8602 | 0.0000 | 0.374 |
| 91 | 9.14 | 0.1030 | 0.2894 | 0.5843 | 0.0001 | 0.550 |
| 92 | 9.22 | 0.1081 | 0.3010 | 0.6063 | 0.0000 | 0.529 |
| 93 | 9.26 | 0.0974 | 0.2664 | 0.5340 | 0.0004 | 0.597 |
| 94 | 9.32 | 0.1077 | 0.2941 | 0.5899 | 0.0000 | 0.541 |
| 95 | 9.34 | 0.1575 | 0.4363 | 0.8739 | 0.0000 | 0.365 |
| 96 | 9.52 | 0.1003 | 0.2707 | 0.5413 | 0.0000 | 0.588 |
| 97 | 9.62 | 0.0994 | 0.2866 | 0.5825 | 0.0000 | 0.555 |
| 98 | 9.72 | 0.0892 | 0.2389 | 0.4774 | 0.0000 | 0.666 |
| 99 | 9.91 | 0.1189 | 0.3252 | 0.6519 | 0.0000 | 0.489 |
| 100 | 10.02 | 0.1104 | 0.2911 | 0.5795 | 0.0000 | 0.547 |
| 101 | 10.12 | 0.1174 | 0.3260 | 0.6567 | 0.0001 | 0.488 |
| 102 | 10.28 | 0.1083 | 0.2973 | 0.5971 | 0.0002 | 0.535 |
| 103 | 10.35 | 0.1057 | 0.3091 | 0.6380 | 0.0000 | 0.515 |
| 104 | 10.43 | 0.1678 | 0.4778 | 0.9665 | 0.0000 | 0.333 |
| 105 | 10.90 | 0.1838 | 0.4937 | 0.9879 | 0.0000 | 0.322 |
| 106 | 11.09 | 0.1235 | 0.3282 | 0.6549 | 0.0001 | 0.485 |
| 107 | 11.17 | 0.1880 | 0.5436 | 1.1000 | 0.0002 | 0.293 |
| 108 | 11.32 | 0.1655 | 0.4753 | 0.9655 | 0.0001 | 0.335 |
| 109 | 11.49 | 0.1606 | 0.4487 | 0.9058 | 0.0006 | 0.354 |
| 110 | 11.66 | 0.1580 | 0.4073 | 0.8113 | 0.0002 | 0.391 |
| 111 | 13.02 | 0.2436 | 0.7037 | 1.4584 | 0.0000 | 0.226 |
| 112 | 13.16 | 0.2324 | 0.6565 | 1.3436 | 0.0000 | 0.242 |
| 113 | 14.66 | 0.2779 | 0.6213 | 1.2107 | 0.0000 | 0.256 |
| 114 | 14.89 | 0.3890 | 0.8731 | 1.6896 | 0.0000 | 0.182 |
| 115 | 15.09 | 0.1737 | 0.3996 | 0.7813 | 0.0000 | 0.398 |
| 116 | 15.17 | 0.2091 | 0.4987 | 0.9817 | 0.0000 | 0.319 |
| 117 | 15.20 | 0.2045 | 0.4668 | 0.9114 | 0.0000 | 0.341 |
| 118 | 15.39 | 0.1435 | 0.3677 | 0.7345 | 0.0000 | 0.433 |
| 119 | 15.53 | 0.1192 | 0.3282 | 0.6652 | 0.0000 | 0.485 |
| 120 | 15.66 | 0.1254 | 0.3475 | 0.7042 | 0.0000 | 0.458 |
| 121 | 16.22 | 0.1559 | 0.3465 | 0.6714 | 0.0000 | 0.459 |
| 122 | 16.34 | 0.2139 | 0.4752 | 0.9191 | 0.0000 | 0.335 |
| 123 | 16.52 | 0.1289 | 0.3267 | 0.6503 | 0.0000 | 0.487 |
| 124 | 16.61 | 0.1316 | 0.3128 | 0.6134 | 0.0000 | 0.509 |
| 125 | 17.14 | 0.2116 | 0.4634 | 0.8911 | 0.0000 | 0.343 |
| 126 | 17.70 | 0.2891 | 0.5940 | 1.1318 | 0.0000 | 0.268 |
| 127 | 18.02 | 0.1492 | 0.3777 | 0.7466 | 0.0001 | 0.421 |
| 128 | 18.39 | 0.1750 | 0.3855 | 0.7421 | 0.0000 | 0.413 |
| 129 | 18.96 | 0.3161 | 0.6039 | 1.1231 | 0.0000 | 0.264 |
| 130 | 19.04 | 0.2830 | 0.5447 | 1.0150 | 0.0000 | 0.292 |
| 131 | 19.31 | 0.3584 | 0.6598 | 1.2153 | 0.0000 | 0.241 |
| 132 | 19.85 | 0.0619 | 0.1447 | 0.2799 | 0.0010 | 1.09 |
| 133 | 20.03 | 0.1560 | 0.3675 | 0.7105 | 0.0003 | 0.433 |
| 134 | 20.09 | 0.1452 | 0.3322 | 0.6393 | 0.0004 | 0.479 |
| 135 | 20.26 | 0.2457 | 0.4665 | 0.8646 | 0.0000 | 0.341 |
| 136 | 20.35 | 0.0799 | 0.1813 | 0.3474 | 0.0005 | 0.876 |
| 137 | 20.47 | 0.1480 | 0.3348 | 0.6415 | 0.0008 | 0.474 |
| 138 | 20.73 | 0.0456 | 0.1009 | 0.1923 | 0.0006 | 1.57 |
| 139 | 20.81 | 0.0454 | 0.0998 | 0.1916 | 0.0028 | 1.55 |
| 140 | 21.40 | 0.1671 | 0.3046 | 0.5575 | 0.0000 | 0.523 |
| 141 | 21.58 | 0.1407 | 0.2699 | 0.4995 | 0.0000 | 0.590 |
| 142 | 21.82 | 0.0540 | 0.1113 | 0.2091 | 0.0000 | 1.43 |
| 143 | 22.11 | 0.1430 | 0.2614 | 0.4794 | 0.0001 | 0.608 |
| 144 | 22.39 | 0.0874 | 0.1555 | 0.2827 | 0.0011 | 1.02 |
| 145 | 23.58 | 0.1312 | 0.2299 | 0.4145 | 0.0001 | 0.692 |
| 146 | 24.04 | 0.0942 | 0.1750 | 0.3197 | 0.0000 | 0.909 |
| 147 | 24.31 | 0.0814 | 0.1441 | 0.2595 | 0.0000 | 1.10 |
| 148 | 24.47 | 0.0656 | 0.1153 | 0.2072 | 0.0002 | 1.38 |
| 149 | 25.05 | 0.0812 | 0.1356 | 0.2399 | 0.0003 | 1.17 |
| 150 | 25.71 | 0.0670 | 0.1142 | 0.2030 | 0.0000 | 1.39 |

Over the whole mesh at 300 K, with the branches numbered by frequency and the means weighted by heat capacity:

| Branch | Mean THz | Heat capacity (kJ/(m³ K)) | Mean speed (km/s) | Mean width (THz) | Particle conductivity (mW/(m K)) |
| --- | --- | --- | --- | --- | --- |
| 1 | 0.61 | 19.1 | 1.122 | 0.1194 | 24.2 |
| 2 | 0.85 | 19.1 | 1.013 | 0.1237 | 38.2 |
| 3 | 0.99 | 19.1 | 0.680 | 0.1442 | 7.8 |
| 4 | 1.13 | 19.3 | 0.623 | 0.1717 | 5.1 |
| 5 | 1.25 | 19.3 | 0.578 | 0.1599 | 2.8 |
| 6 | 1.38 | 19.3 | 0.604 | 0.1766 | 3.0 |
| 7 | 1.49 | 19.3 | 0.446 | 0.2045 | 1.5 |
| 8 | 1.58 | 19.3 | 0.345 | 0.1774 | 0.9 |
| 9 | 1.65 | 19.2 | 0.404 | 0.1763 | 1.1 |
| 10 | 1.74 | 19.2 | 0.332 | 0.1941 | 0.7 |
| 11 | 1.82 | 19.2 | 0.439 | 0.2074 | 1.2 |
| 12 | 1.89 | 19.2 | 0.439 | 0.2034 | 1.3 |
| 13 | 1.98 | 19.2 | 0.483 | 0.2193 | 1.4 |
| 14 | 2.07 | 19.2 | 0.488 | 0.2357 | 1.4 |
| 15 | 2.16 | 19.2 | 0.368 | 0.2248 | 0.7 |
| 16 | 2.24 | 19.2 | 0.370 | 0.2402 | 0.7 |
| 17 | 2.31 | 19.1 | 0.337 | 0.2596 | 0.6 |
| 18 | 2.38 | 19.1 | 0.334 | 0.2571 | 0.5 |
| 19 | 2.46 | 19.1 | 0.436 | 0.2914 | 0.9 |
| 20 | 2.55 | 19.1 | 0.425 | 0.2728 | 0.9 |
| 21 | 2.65 | 19.1 | 0.385 | 0.2664 | 0.7 |
| 22 | 2.74 | 19.0 | 0.388 | 0.2873 | 0.7 |
| 23 | 2.82 | 19.0 | 0.399 | 0.2861 | 0.7 |
| 24 | 2.91 | 19.0 | 0.385 | 0.2926 | 0.6 |
| 25 | 3.00 | 19.0 | 0.419 | 0.2889 | 0.7 |
| 26 | 3.09 | 19.0 | 0.329 | 0.3083 | 0.4 |
| 27 | 3.18 | 18.9 | 0.319 | 0.2886 | 0.4 |
| 28 | 3.28 | 18.9 | 0.365 | 0.3109 | 0.5 |
| 29 | 3.42 | 18.9 | 0.294 | 0.3653 | 0.3 |
| 30 | 3.53 | 18.9 | 0.250 | 0.3070 | 0.3 |
| 31 | 3.60 | 18.8 | 0.266 | 0.3295 | 0.3 |
| 32 | 3.72 | 18.8 | 0.292 | 0.3336 | 0.3 |
| 33 | 3.79 | 18.8 | 0.309 | 0.3438 | 0.3 |
| 34 | 3.87 | 18.7 | 0.293 | 0.3298 | 0.4 |
| 35 | 3.98 | 18.7 | 0.311 | 0.3231 | 0.4 |
| 36 | 4.06 | 18.7 | 0.368 | 0.3237 | 0.5 |
| 37 | 4.16 | 18.7 | 0.355 | 0.3134 | 0.5 |
| 38 | 4.25 | 18.6 | 0.338 | 0.3191 | 0.4 |
| 39 | 4.33 | 18.6 | 0.277 | 0.3352 | 0.3 |
| 40 | 4.41 | 18.6 | 0.329 | 0.3404 | 0.4 |
| 41 | 4.49 | 18.5 | 0.355 | 0.3220 | 0.4 |
| 42 | 4.58 | 18.5 | 0.351 | 0.3277 | 0.5 |
| 43 | 4.70 | 18.5 | 0.380 | 0.3118 | 0.6 |
| 44 | 4.78 | 18.4 | 0.330 | 0.3035 | 0.4 |
| 45 | 4.85 | 18.4 | 0.293 | 0.3037 | 0.3 |
| 46 | 4.93 | 18.4 | 0.250 | 0.3034 | 0.2 |
| 47 | 4.99 | 18.4 | 0.230 | 0.2855 | 0.2 |
| 48 | 5.05 | 18.3 | 0.213 | 0.2883 | 0.2 |
| 49 | 5.15 | 18.3 | 0.195 | 0.2999 | 0.2 |
| 50 | 5.22 | 18.3 | 0.218 | 0.3124 | 0.2 |
| 51 | 5.35 | 18.2 | 0.223 | 0.3078 | 0.2 |
| 52 | 5.45 | 18.2 | 0.158 | 0.3027 | 0.1 |
| 53 | 5.55 | 18.1 | 0.242 | 0.3073 | 0.2 |
| 54 | 5.65 | 18.1 | 0.277 | 0.3321 | 0.3 |
| 55 | 5.74 | 18.1 | 0.226 | 0.3157 | 0.2 |
| 56 | 5.84 | 18.0 | 0.219 | 0.3081 | 0.2 |
| 57 | 5.93 | 18.0 | 0.185 | 0.3225 | 0.1 |
| 58 | 5.99 | 17.9 | 0.203 | 0.3361 | 0.1 |
| 59 | 6.07 | 17.9 | 0.225 | 0.3426 | 0.2 |
| 60 | 6.16 | 17.9 | 0.219 | 0.3248 | 0.2 |
| 61 | 6.24 | 17.8 | 0.211 | 0.3390 | 0.1 |
| 62 | 6.36 | 17.8 | 0.208 | 0.2744 | 0.2 |
| 63 | 6.47 | 17.7 | 0.176 | 0.2695 | 0.1 |
| 64 | 6.58 | 17.7 | 0.186 | 0.2856 | 0.1 |
| 65 | 6.65 | 17.6 | 0.233 | 0.2745 | 0.2 |
| 66 | 6.75 | 17.6 | 0.200 | 0.2978 | 0.1 |
| 67 | 6.82 | 17.5 | 0.197 | 0.2763 | 0.2 |
| 68 | 6.89 | 17.5 | 0.192 | 0.2904 | 0.1 |
| 69 | 7.09 | 17.4 | 0.322 | 0.2825 | 0.4 |
| 70 | 7.24 | 17.3 | 0.330 | 0.2904 | 0.5 |
| 71 | 7.35 | 17.3 | 0.250 | 0.3164 | 0.3 |
| 72 | 7.52 | 17.2 | 0.111 | 0.2122 | 0.1 |
| 73 | 7.57 | 17.2 | 0.114 | 0.2266 | 0.1 |
| 74 | 7.67 | 17.1 | 0.209 | 0.2389 | 0.2 |
| 75 | 7.77 | 17.0 | 0.176 | 0.2582 | 0.1 |
| 76 | 7.87 | 17.0 | 0.146 | 0.2546 | 0.1 |
| 77 | 7.96 | 16.9 | 0.182 | 0.2338 | 0.2 |
| 78 | 8.04 | 16.9 | 0.197 | 0.2290 | 0.2 |
| 79 | 8.14 | 16.8 | 0.174 | 0.2126 | 0.1 |
| 80 | 8.21 | 16.8 | 0.163 | 0.2154 | 0.1 |
| 81 | 8.26 | 16.8 | 0.169 | 0.2250 | 0.1 |
| 82 | 8.33 | 16.7 | 0.199 | 0.2095 | 0.2 |
| 83 | 8.41 | 16.7 | 0.205 | 0.2482 | 0.2 |
| 84 | 8.52 | 16.6 | 0.338 | 0.2665 | 0.5 |
| 85 | 8.66 | 16.5 | 0.184 | 0.2882 | 0.1 |
| 86 | 8.73 | 16.5 | 0.191 | 0.2895 | 0.2 |
| 87 | 8.81 | 16.4 | 0.258 | 0.2793 | 0.3 |
| 88 | 8.92 | 16.4 | 0.254 | 0.2766 | 0.3 |
| 89 | 8.99 | 16.3 | 0.228 | 0.2827 | 0.2 |
| 90 | 9.05 | 16.3 | 0.224 | 0.3059 | 0.2 |
| 91 | 9.13 | 16.3 | 0.220 | 0.2888 | 0.2 |
| 92 | 9.19 | 16.2 | 0.206 | 0.3040 | 0.2 |
| 93 | 9.26 | 16.2 | 0.235 | 0.2920 | 0.2 |
| 94 | 9.38 | 16.1 | 0.271 | 0.3176 | 0.2 |
| 95 | 9.46 | 16.0 | 0.252 | 0.3043 | 0.2 |
| 96 | 9.53 | 16.0 | 0.219 | 0.2879 | 0.2 |
| 97 | 9.60 | 16.0 | 0.128 | 0.2882 | 0.1 |
| 98 | 9.68 | 15.9 | 0.195 | 0.2654 | 0.2 |
| 99 | 9.91 | 15.8 | 0.102 | 0.3041 | 0.0 |
| 100 | 9.99 | 15.7 | 0.092 | 0.3042 | 0.0 |
| 101 | 10.11 | 15.6 | 0.063 | 0.3288 | 0.0 |
| 102 | 10.28 | 15.5 | 0.114 | 0.3132 | 0.0 |
| 103 | 10.37 | 15.5 | 0.062 | 0.3295 | 0.0 |
| 104 | 10.63 | 15.3 | 0.505 | 0.4567 | 0.6 |
| 105 | 10.85 | 15.1 | 0.220 | 0.4658 | 0.1 |
| 106 | 11.10 | 15.0 | 0.107 | 0.3734 | 0.0 |
| 107 | 11.17 | 14.9 | 0.136 | 0.5216 | 0.0 |
| 108 | 11.32 | 14.8 | 0.125 | 0.4532 | 0.0 |
| 109 | 11.48 | 14.7 | 0.119 | 0.4758 | 0.0 |
| 110 | 11.67 | 14.6 | 0.096 | 0.4145 | 0.0 |
| 111 | 13.06 | 13.6 | 0.114 | 0.7139 | 0.0 |
| 112 | 13.18 | 13.5 | 0.183 | 0.6956 | 0.0 |
| 113 | 14.67 | 12.5 | 0.136 | 0.6206 | 0.0 |
| 114 | 14.93 | 12.3 | 0.335 | 0.5495 | 0.3 |
| 115 | 15.10 | 12.2 | 0.177 | 0.5245 | 0.0 |
| 116 | 15.20 | 12.1 | 0.143 | 0.5045 | 0.0 |
| 117 | 15.29 | 12.0 | 0.295 | 0.5135 | 0.1 |
| 118 | 15.47 | 11.9 | 0.241 | 0.3943 | 0.1 |
| 119 | 15.57 | 11.8 | 0.405 | 0.3772 | 0.4 |
| 120 | 15.95 | 11.6 | 0.984 | 0.4126 | 2.0 |
| 121 | 16.20 | 11.4 | 0.578 | 0.3890 | 0.7 |
| 122 | 16.38 | 11.2 | 0.501 | 0.3861 | 0.6 |
| 123 | 16.60 | 11.1 | 0.416 | 0.3312 | 0.5 |
| 124 | 17.04 | 10.8 | 0.847 | 0.4554 | 1.4 |
| 125 | 17.33 | 10.6 | 0.502 | 0.5022 | 0.4 |
| 126 | 17.89 | 10.2 | 0.711 | 0.4738 | 0.8 |
| 127 | 18.12 | 10.0 | 0.619 | 0.4232 | 0.6 |
| 128 | 18.47 | 9.8 | 0.771 | 0.3799 | 1.0 |
| 129 | 18.75 | 9.6 | 0.565 | 0.4107 | 0.5 |
| 130 | 19.12 | 9.4 | 0.317 | 0.5859 | 0.1 |
| 131 | 19.38 | 9.2 | 0.272 | 0.5927 | 0.1 |
| 132 | 19.72 | 9.0 | 0.515 | 0.3097 | 0.5 |
| 133 | 19.89 | 8.9 | 0.363 | 0.4111 | 0.2 |
| 134 | 20.15 | 8.7 | 0.265 | 0.2652 | 0.1 |
| 135 | 20.37 | 8.5 | 0.442 | 0.2869 | 0.4 |
| 136 | 20.51 | 8.5 | 0.351 | 0.2991 | 0.2 |
| 137 | 20.62 | 8.4 | 0.316 | 0.3243 | 0.2 |
| 138 | 20.76 | 8.3 | 0.176 | 0.1334 | 0.1 |
| 139 | 20.84 | 8.3 | 0.263 | 0.1414 | 0.3 |
| 140 | 21.43 | 7.9 | 0.075 | 0.3302 | 0.0 |
| 141 | 21.58 | 7.8 | 0.225 | 0.2929 | 0.1 |
| 142 | 21.94 | 7.6 | 0.279 | 0.1157 | 0.3 |
| 143 | 22.22 | 7.4 | 0.252 | 0.2334 | 0.1 |
| 144 | 22.55 | 7.2 | 0.627 | 0.3944 | 0.5 |
| 145 | 23.45 | 6.7 | 0.444 | 0.2365 | 0.5 |
| 146 | 24.29 | 6.3 | 0.697 | 0.1519 | 1.5 |
| 147 | 24.51 | 6.1 | 0.605 | 0.1338 | 1.1 |
| 148 | 24.71 | 6.0 | 0.884 | 0.1398 | 2.2 |
| 149 | 25.12 | 5.8 | 0.401 | 0.1215 | 0.6 |
| 150 | 25.57 | 5.6 | 0.640 | 0.1153 | 1.4 |

The heat capacity comes to 2.33 MJ/(m³ K), and the last column to 0.137 W/(m K). The mean mode moves at 0.31 km/s and has a width of 0.30 THz, against a mean spacing between branches of 25.80/150 = 0.17 THz. Weighted by the particle conductivity, the median speed is 1.29 km/s, the median lifetime 1.4 ps and the median mean free path 1.5 nm.

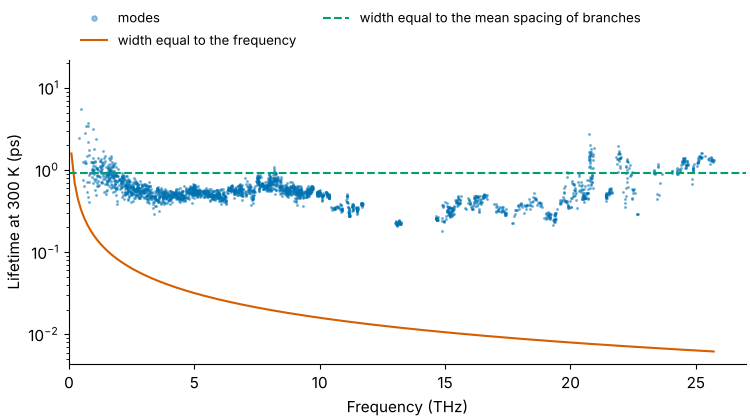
The lifetimes at 300 K of 2,500 modes of S9, picked at random from the mesh's distinct wave vectors. Modes below the dashed line overlap their neighbours, as do some above it where branches crowd. Below the solid line a mode would hardly oscillate, and none of those drawn lies there.

#### The conductivity

Conductivities are in W/(m K). x, y and z are the Cartesian axes in which the conventional cell's unit vectors are a = (1.000, 0.001, 0.001), b = (−0.254, 0.967, 0.001), c = (−0.338, −0.208, 0.918).

| T (K) | xx | yy | zz | yz | xz | xy | Mean as particles | Mean between branches | Mean in total | Width ÷ frequency, capped at 100%, mean by heat capacity |
| --- | --- | --- | --- | --- | --- | --- | --- | --- | --- | --- |
| 50 | 0.976 | 0.527 | 0.899 | −0.047 | −0.040 | 0.118 | 0.718 | 0.083 | 0.801 | 1.4% |
| 100 | 0.669 | 0.363 | 0.630 | −0.042 | −0.025 | 0.056 | 0.347 | 0.207 | 0.554 | 2.5% |
| 150 | 0.634 | 0.352 | 0.604 | −0.043 | −0.023 | 0.040 | 0.238 | 0.292 | 0.530 | 3.5% |
| 200 | 0.643 | 0.370 | 0.614 | −0.044 | −0.022 | 0.033 | 0.187 | 0.356 | 0.542 | 4.3% |
| 300 | 0.678 | 0.421 | 0.647 | −0.046 | −0.021 | 0.024 | 0.137 | 0.445 | 0.582 | 6.0% |
| 400 | 0.707 | 0.465 | 0.674 | −0.046 | −0.019 | 0.019 | 0.110 | 0.506 | 0.616 | 7.7% |
| 500 | 0.729 | 0.500 | 0.696 | −0.045 | −0.018 | 0.016 | 0.092 | 0.549 | 0.641 | 9.5% |
| 600 | 0.746 | 0.529 | 0.713 | −0.044 | −0.018 | 0.014 | 0.079 | 0.584 | 0.663 | 11.2% |
| 750 | 0.766 | 0.566 | 0.735 | −0.042 | −0.017 | 0.011 | 0.065 | 0.624 | 0.689 | 13.8% |
| 900 | 0.782 | 0.598 | 0.754 | −0.041 | −0.017 | 0.008 | 0.055 | 0.657 | 0.712 | 16.5% |

At 300 K the principal values are 0.411, 0.640 and 0.695, and the terms between branches give 76% of the mean. From 300 to 600 K the mean goes as T to the power 0.19, where particles with a classical heat capacity would give −1. The value at 50 K hangs on few modes, and is the least sure.

With the heat capacity C, the mean conductivity gives the diffusivity κ/C, which sets how fast a change of temperature spreads, and the effusivity √(κC), which sets how much heat a surface takes up.

| T (K) | κ (W/(m K)) | C (MJ/(m³ K)) | Diffusivity (mm²/s) | Effusivity (W √s/(m² K)) |
| --- | --- | --- | --- | --- |
| 100 | 0.554 | 1.19 | 0.464 | 810 |
| 300 | 0.582 | 2.33 | 0.250 | 1160 |
| 600 | 0.663 | 2.72 | 0.244 | 1340 |

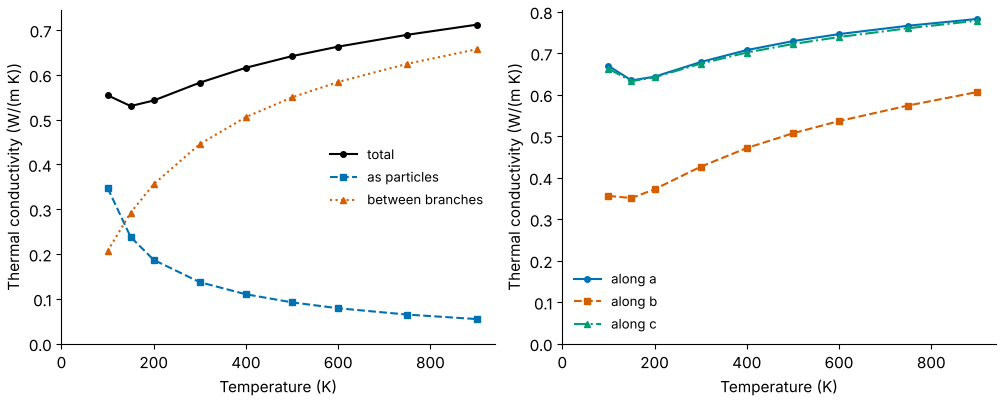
The lattice's thermal conductivity of S9, from the first run (on a mesh, with Lorentzian lines), as the mean over directions with its two parts (left), and in total along the conventional cell's axes (right).

#### Which phonons carry it

| Frequency (THz) | Particle conductivity at 300 K (mW/(m K)) |
| --- | --- |
| 0.00 to 1.29 | 77.7 |
| 1.29 to 2.58 | 17.1 |
| 2.58 to 3.87 | 6.5 |
| 3.87 to 5.16 | 5.5 |
| 5.16 to 6.45 | 2.3 |
| 6.45 to 7.75 | 2.4 |
| 7.75 to 9.04 | 2.9 |
| 9.04 to 10.33 | 1.7 |
| 10.33 to 11.62 | 0.9 |
| 11.62 to 12.91 | 0.0 |
| 12.91 to 14.20 | 0.1 |
| 14.20 to 15.49 | 0.6 |
| 15.49 to 16.78 | 4.4 |
| 16.78 to 18.07 | 2.3 |
| 18.07 to 19.36 | 2.0 |
| 19.36 to 20.65 | 1.7 |
| 20.65 to 21.95 | 0.8 |
| 21.95 to 23.24 | 0.8 |
| 23.24 to 24.53 | 2.4 |
| 24.53 to 25.82 | 4.8 |

| Mean free path up to (nm) | Share of the particle conductivity |
| --- | --- |
| 0.060 | 0.3% |
| 0.12 | 2.8% |
| 0.24 | 13.3% |
| 0.48 | 29.4% |
| 0.96 | 41.9% |
| 1.9 | 53.7% |
| 3.9 | 58.9% |
| 7.7 | 72.3% |
| 15 | 86.8% |

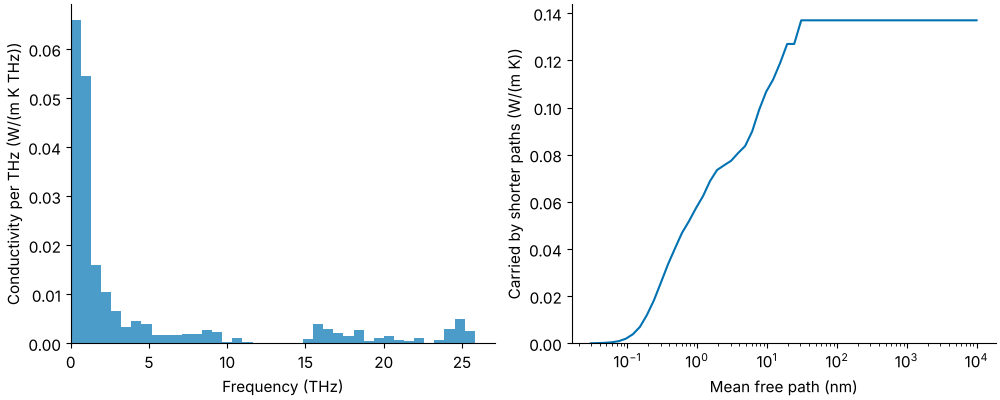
Which phonons of S9 carry the particle part of the conductivity at 300 K, by frequency (left) and accumulated over mean free path (right). Half of it comes from under 1.0 THz, and half from paths shorter than 1.5 nm.

Walls a distance L apart add a rate of about v/L to each mode. This is the mean conductivity with them, taking the terms between branches as unchanged, beside that of an isotopically pure crystal.

| T (K) | Large crystal | L = 10 nm | L = 30 nm | L = 100 nm | L = 1,000 nm | No isotopes |
| --- | --- | --- | --- | --- | --- | --- |
| 100 | 0.554 | 0.380 | 0.440 | 0.498 | 0.546 | 0.554 |
| 300 | 0.582 | 0.547 | 0.564 | 0.575 | 0.581 | 0.582 |
| 600 | 0.663 | 0.650 | 0.657 | 0.661 | 0.662 | 0.663 |

#### Convergence

At 300 K, as means over directions in W/(m K):

| Run | Wave vectors | Range of the constants (Å) | As particles | Between branches | Total |
| --- | --- | --- | --- | --- | --- |
| Main | 100 | 5.22 | 0.137 | 0.445 | 0.582 |
| Coarser mesh | 36 | 5.22 | 0.100 | 0.445 | 0.545 |
| Coarser mesh and shorter range | 36 | 4.28 | 0.102 | 0.446 | 0.548 |

The runs' differences give an error bar on the mean at 300 K. Where the finer mesh gives more, what a mesh misses is taken to go as its spacing.

| Source | Arithmetic | Change (W/(m K)) |
| --- | --- | --- |
| Mesh, carried on to an endless one | (0.582 − 0.545)/(∛(100/36) − 1) | 0.091 |
| Range of the constants | 0.548 − 0.545 | 0.003 |

The root of the sum of their squares is 0.091 W/(m K).

A finite mesh misses the longest sound waves, and relaxation times treat collisions that keep the crystal momentum as if they resisted the flow. Both tend to make the value too low, and leaving out four-phonon scattering and defects makes it too high.

### The polymorph's values

At 300 K the mean is 0.58 ± 0.09 W/(m K). That bar is the mean's alone, and covers the mesh and the range of the third-order constants, but those constants weren't tested against DFT for S9. It doesn't cover the harmonic supercell's size, four-phonon scattering, the shift of frequencies with temperature or defects, which may matter more.

At 300 K S9 conducts 0.678, 0.426 and 0.674 W/(m K) along its conventional axes a, b and c. Half of its particle part comes from mean free paths under 1.5 nm, and grains of 30 nm would bring the mean down to 0.564 W/(m K).

The formula for the coherence counts beating within one layer, chain or molecular unit as flow, even where no force joins that unit to the next. So it can overstate the conductivity across weak bonds, and with it the mean, which the bar doesn't cover. The potential has no spins, so magnetic order, its heat capacity and its coupling to the lattice are left out. In S9 50% of the rms force at 600 K isn't harmonic, so its values at that temperature and above are rough. For F in S9 42% of the rms force isn't harmonic at 300 K, so that element's motion is rough from there. No separate long-range electric term is added to the phonons, so the splitting of longitudinal from transverse optical modes is missing at Γ and rough near it. The values are for a perfect crystal, and assume that the phase survives at each temperature.

The terms between branches here have Lorentzian lines, which overstate the pairs of modes that lie far apart in frequency. A rough test took the modes as damped oscillators instead, with 16 wave vectors, a small supercell and the widths found before. At 300 K it lowers the mean conductivity of S9 by 11%, or 15% in the worst direction. So the values with Lorentzians are probably too high by about that much, which their bars don't cover.

Further known sources of error: the mesh of k-points or wave vectors.

## Inelastic neutron scattering of polymorph S9

The phonons here are calculated in the learned interatomic potential that was used for the structure search.

A neutron that creates a phonon loses that phonon's energy, so the scattering at each momentum transfer Q maps the spectrum. For one mode of angular frequency ω and eigenvector e, the strength is |Σ b·exp(−Q·U·Q/2)·(Q·e)/√m|²·(n + 1)·ħ/(2ω). Σ runs over the primitive cell's N atoms, b is the natural element's coherent scattering length in pymatgen's table, U the atom's mean square displacement, m its mass and n the mode's occupation. The dynamical matrix is taken at Q with the atoms' positions in its phases, so e already holds the phase factor through which the atoms interfere. S(Q, E) is the sum of the strengths in an energy bin, averaged over the directions of Q, and divided by N and by the bin's width. Modes under 0.1 THz are left out.

### Polymorph S9

The phonons are the learned potential's, from a supercell of 3050 atoms. In each of 40 shells of Q, 0.25 1/Å thick, 100 vectors were drawn at random. The table gives S(Q, E) in thousandths of fm² per meV and atom, averaged over ranges of Q in 1/Å. Empty rows are skipped. Below the optical modes the scattering comes from few of the vectors, and is the least sure. Warming fills the low modes, but its thermal factor also weakens every one-phonon line, so the warm spectrum can lie under the cold one at high energies.

| Energy (meV) | 20 K, Q 0 to 2 | 20 K, Q 2 to 4 | 20 K, Q 4 to 6 | 20 K, Q 6 to 8 | 20 K, Q 8 to 10 | 300 K, Q 2 to 10 |
| --- | --- | --- | --- | --- | --- | --- |
| 0.0 to 2.6 | 1.0 | 27.9 | 45.6 | 101.1 | 144.6 | 268.4 |
| 2.6 to 5.2 | 3.2 | 59.9 | 144.6 | 239.4 | 322.1 | 381.3 |
| 5.2 to 7.7 | 3.2 | 63.0 | 153.5 | 250.7 | 328.3 | 275.1 |
| 7.7 to 10.3 | 3.0 | 57.4 | 138.3 | 217.8 | 285.4 | 192.9 |
| 10.3 to 12.9 | 2.2 | 40.5 | 94.9 | 152.2 | 208.7 | 118.6 |
| 12.9 to 15.5 | 1.7 | 28.2 | 67.9 | 111.2 | 150.2 | 75.4 |
| 15.5 to 18.1 | 1.9 | 28.5 | 70.1 | 112.8 | 154.4 | 67.1 |
| 18.1 to 20.6 | 2.3 | 26.7 | 65.7 | 105.0 | 146.6 | 56.4 |
| 20.6 to 23.2 | 2.4 | 21.2 | 50.3 | 86.2 | 117.9 | 41.4 |
| 23.2 to 25.8 | 2.6 | 22.0 | 53.3 | 89.4 | 123.2 | 40.2 |
| 25.8 to 28.4 | 2.7 | 18.0 | 42.8 | 73.4 | 99.4 | 30.2 |
| 28.4 to 31.0 | 1.7 | 8.9 | 22.0 | 38.1 | 50.7 | 15.2 |
| 31.0 to 33.6 | 3.2 | 14.7 | 36.2 | 64.3 | 87.5 | 22.1 |
| 33.6 to 36.1 | 2.9 | 13.4 | 32.9 | 57.7 | 80.6 | 19.3 |
| 36.1 to 38.7 | 3.1 | 12.4 | 31.9 | 56.8 | 76.6 | 20.2 |
| 38.7 to 41.3 | 2.9 | 9.1 | 24.2 | 43.2 | 61.4 | 16.7 |
| 41.3 to 43.9 | 1.7 | 5.5 | 15.1 | 28.2 | 38.8 | 11.0 |
| 43.9 to 46.5 | 1.0 | 3.8 | 10.4 | 18.2 | 26.5 | 7.2 |
| 46.5 to 49.0 | 0.8 | 3.4 | 8.7 | 16.8 | 22.8 | 6.4 |
| 51.6 to 54.2 | 0.2 | 1.4 | 3.5 | 6.0 | 8.8 | 2.7 |
| 54.2 to 56.8 | 0.1 | 1.5 | 3.6 | 6.5 | 8.9 | 2.9 |
| 59.4 to 61.9 | 0.2 | 2.1 | 5.4 | 9.3 | 13.4 | 3.9 |
| 61.9 to 64.5 | 0.6 | 5.3 | 13.5 | 23.5 | 34.7 | 9.5 |
| 64.5 to 67.1 | 0.2 | 1.9 | 4.9 | 8.4 | 11.5 | 3.2 |
| 67.1 to 69.7 | 0.3 | 2.4 | 6.3 | 10.7 | 15.3 | 4.1 |
| 69.7 to 72.3 | 0.3 | 1.7 | 4.3 | 7.8 | 11.5 | 2.9 |
| 72.3 to 74.8 | 0.2 | 1.2 | 3.0 | 5.5 | 7.6 | 2.1 |
| 74.8 to 77.4 | 0.2 | 1.4 | 3.8 | 6.9 | 9.9 | 2.5 |
| 77.4 to 80.0 | 0.4 | 1.6 | 4.0 | 7.5 | 10.4 | 2.8 |
| 80.0 to 82.6 | 0.5 | 2.2 | 5.9 | 10.3 | 14.5 | 3.4 |
| 82.6 to 85.2 | 0.6 | 2.9 | 7.2 | 12.3 | 18.6 | 3.8 |
| 85.2 to 87.7 | 0.5 | 2.0 | 5.6 | 9.7 | 14.5 | 3.0 |
| 87.7 to 90.3 | 0.5 | 1.7 | 4.3 | 7.3 | 11.0 | 2.5 |
| 90.3 to 92.9 | 0.3 | 1.7 | 4.0 | 6.9 | 9.9 | 2.0 |
| 92.9 to 95.5 | 0.1 | 0.4 | 1.1 | 1.7 | 2.7 | 0.6 |
| 95.5 to 98.1 | 0.1 | 0.6 | 1.6 | 2.8 | 4.1 | 1.0 |
| 98.1 to 100.7 | 0.1 | 0.3 | 0.8 | 1.4 | 1.9 | 0.4 |
| 100.7 to 103.2 | 0.2 | 1.2 | 3.1 | 5.2 | 7.5 | 1.8 |
| 103.2 to 105.8 | 0.1 | 0.7 | 2.1 | 3.4 | 4.8 | 1.2 |
| 105.8 to 108.4 | 0.0 | 0.3 | 0.7 | 1.3 | 1.8 | 0.4 |

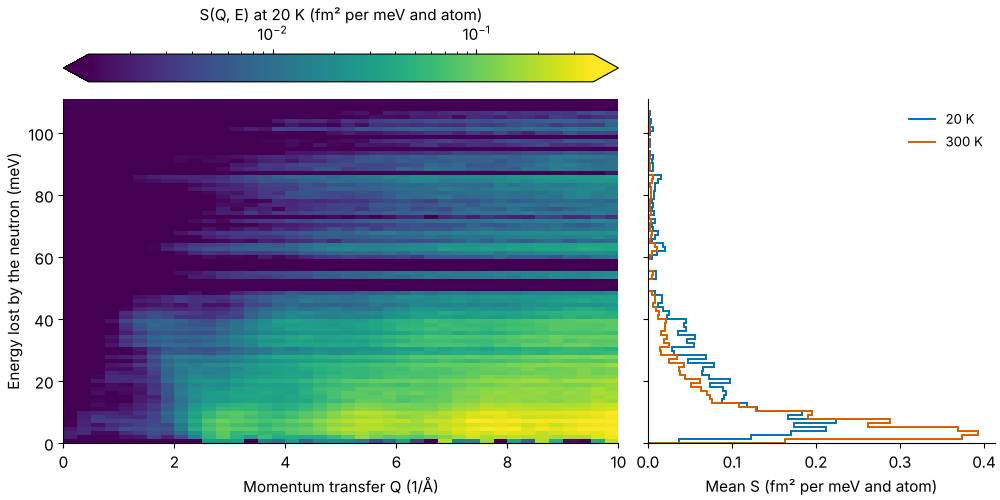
The coherent one-phonon scattering by a powder of S9 at 20 K (left, on a logarithmic scale), and its mean over Q from 2 to 10 1/Å at two temperatures (right). The speckle comes from sampling 100 vectors in each shell of Q.

These are the peaks of the mean spectrum at 20 K. A peak is a bin, 1.29 meV wide, that stands over three combined standard errors above the dip between it and any higher one. The search starts after the first bin that lies wholly above 0.1 THz, and at most the ten highest are listed.

| Energy (meV) | THz | S (fm² per meV and atom) | Standard error of S over ten batches of directions |
| --- | --- | --- | --- |
| 4.5 | 1.09 | 0.2124 | ±0.0041 |
| 7.1 | 1.72 | 0.2239 | ±0.0040 |
| 9.7 | 2.34 | 0.1828 | ±0.0022 |
| 20.0 | 4.84 | 0.0977 | ±0.0010 |
| 25.2 | 6.08 | 0.0783 | ±0.0009 |
| 27.7 | 6.71 | 0.0687 | ±0.0007 |
| 31.6 | 7.64 | 0.0549 | ±0.0007 |
| 34.2 | 8.27 | 0.0564 | ±0.0008 |
| 39.4 | 9.52 | 0.0457 | ±0.0005 |
| 41.9 | 10.14 | 0.0257 | ±0.0005 |

### Limits

As a test, six supercells were drawn from the harmonic phonons' own distribution of displacements, with zero-point motion. This is the rms force that the harmonic constants miss in them, as a share of the whole, at the first of 100, 300 and 600 K where it passes 40%. The test's supercell is smaller than the phonons', and has harmonic constants of its own. A large share need not shift an element's mean frequency much.

| T (K) | All atoms of S9 | F | V | Sb | Ce |
| --- | --- | --- | --- | --- | --- |
| 300 | 38% | 42% | 32% | 32% | 41% |
| 600 | 50% | 55% | 43% | 37% | 49% |

The bars cover the sampling alone. Incoherent scattering, absorption, scattering by several phonons and the modes' widths are left out, as is which Q and E an instrument can reach. In S9 50% of the rms force at 600 K isn't harmonic, so its values at that temperature and above are rough. For F in S9 42% of the rms force isn't harmonic at 300 K, so that element's motion is rough from there. No separate long-range electric term is added to the phonons, so the splitting of longitudinal from transverse optical modes is missing at Γ and rough near it. The potential has no spins, and magnetic scattering is left out.

## Powder patterns and thermal motion of polymorph S9

DFT here is VASP in r²SCAN+rVV10.

The phonons here are calculated in the learned interatomic potential that was used for the structure search.

A powder pattern is how a laboratory would recognise the phase. The lines' places follow from the cell by Bragg's law, λ = 2d sin θ, and their strengths from the structure factor F = Σ f·exp(−2π² g·U·g)·exp(2πi g·r), summed over the atoms. Here g is the reciprocal vector of length 1/d, r an atom's place, U its tensor of mean square displacements, and f its scattering strength. For X-rays f starts at the atomic number and falls with sin θ/λ, and for neutrons it's a fixed length, which doesn't grow with the atomic number. Both come from standard tables for neutral, natural atoms. The wavelength is set to λ = 1.5406 Å (copper Kα₁) throughout.

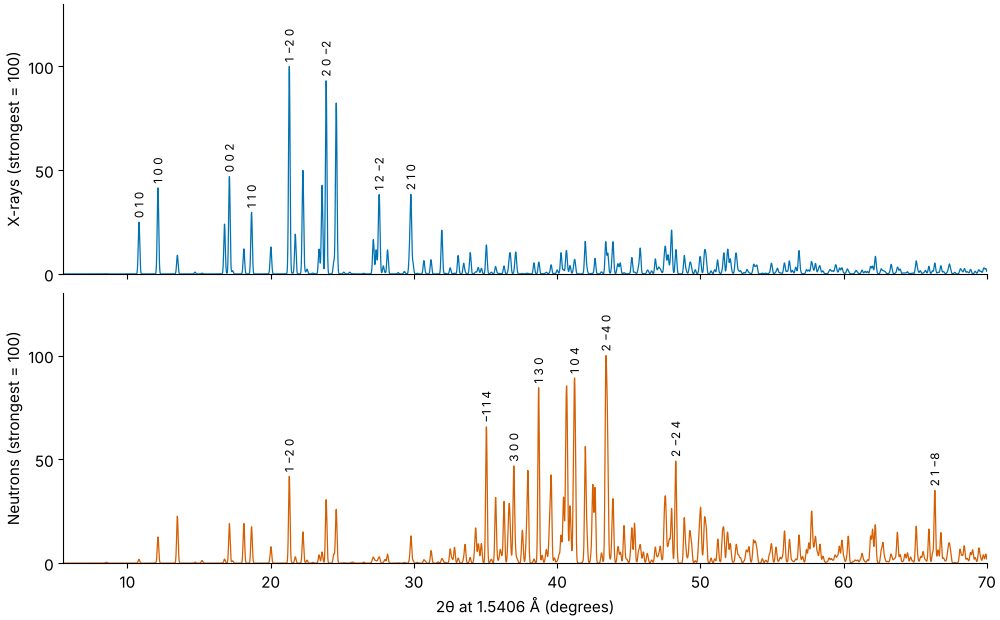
The calculated powder pattern of S9, for X-rays (top) and neutrons (bottom). Lines are given a full width of 0.12°, and some strong peaks are labelled, in the conventional cell of S9, by the reflection that adds the most at their top.

### Polymorph S9

DFT's static cell, in P1, has a = 8.155, b = 8.669 and c = 11.275 Å, with α = 96.6°, β = 109.8° and γ = 104.8°. No thermal expansion could be calculated for it, so that cell is used, and a warm sample's lines would shift.

#### Thermal motion

An atom of mass m has U = Σ E·e·e*/(m·ω²), averaged over the mesh's wave vectors and summed over the branches, where E is a mode's energy with its zero-point part and e the atom's part of its eigenvector. These come from the learned potential's harmonic phonons, on a mesh of 8×8×6. A finite mesh misses a little of the longest waves' motion. At 300 K the distinct sites have the following, in Å², with B = 8π²U for the mean.

| Element and Wyckoff letter | x | y | z | Least U | Middle | Greatest | Mean U | B |
| --- | --- | --- | --- | --- | --- | --- | --- | --- |
| F a | 0.5345 | 0.4242 | 0.4011 | 0.0139 | 0.0241 | 0.0503 | 0.0294 | 2.32 |
| F a | 0.6433 | 0.0679 | 0.3847 | 0.0162 | 0.0238 | 0.0534 | 0.0311 | 2.46 |
| F a | 0.0488 | 0.5400 | 0.0272 | 0.0134 | 0.0400 | 0.0545 | 0.0359 | 2.84 |
| F a | 0.3694 | 0.4696 | 0.1440 | 0.0146 | 0.0521 | 0.1127 | 0.0598 | 4.72 |
| F a | 0.9714 | 0.8953 | 0.6044 | 0.0117 | 0.0227 | 0.0273 | 0.0206 | 1.62 |
| F a | 0.7518 | 0.0536 | 0.6772 | 0.0128 | 0.0189 | 0.0238 | 0.0185 | 1.46 |
| F a | 0.6218 | 0.8149 | 0.4882 | 0.0119 | 0.0243 | 0.0425 | 0.0262 | 2.07 |
| F a | 0.2583 | 0.8497 | 0.5307 | 0.0150 | 0.0234 | 0.0389 | 0.0258 | 2.03 |
| F a | 0.3260 | 0.5757 | 0.4677 | 0.0188 | 0.0229 | 0.0445 | 0.0287 | 2.27 |
| F a | 0.7194 | 0.3034 | 0.0744 | 0.0091 | 0.0269 | 0.0432 | 0.0264 | 2.08 |
| F a | 0.3734 | 0.1406 | 0.4442 | 0.0103 | 0.0319 | 0.0588 | 0.0337 | 2.66 |
| F a | 0.3108 | 0.7435 | 0.2514 | 0.0185 | 0.0371 | 0.0925 | 0.0494 | 3.90 |
| F a | 0.0506 | 0.2501 | 0.3803 | 0.0099 | 0.0222 | 0.0324 | 0.0215 | 1.70 |
| F a | 0.7162 | 0.3002 | 0.5701 | 0.0092 | 0.0234 | 0.0438 | 0.0254 | 2.01 |
| F a | 0.7691 | 0.6278 | 0.6457 | 0.0135 | 0.0322 | 0.0363 | 0.0273 | 2.16 |
| F a | 0.5450 | 0.7745 | 0.6930 | 0.0127 | 0.0228 | 0.0291 | 0.0215 | 1.70 |
| F a | 0.9276 | 0.8960 | 0.8197 | 0.0115 | 0.0245 | 0.0255 | 0.0205 | 1.62 |
| F a | 0.0182 | 0.5028 | 0.2690 | 0.0145 | 0.0228 | 0.0305 | 0.0226 | 1.78 |
| F a | 0.3864 | 0.1553 | 0.2132 | 0.0100 | 0.0241 | 0.0458 | 0.0267 | 2.10 |
| F a | 0.0400 | 0.2474 | 0.1370 | 0.0110 | 0.0212 | 0.0422 | 0.0248 | 1.96 |
| F a | 0.5398 | 0.4258 | 0.9052 | 0.0141 | 0.0274 | 0.0468 | 0.0294 | 2.32 |
| F a | 0.6225 | 0.0595 | 0.8912 | 0.0170 | 0.0304 | 0.0463 | 0.0312 | 2.47 |
| F a | 0.0211 | 0.5619 | 0.5243 | 0.0132 | 0.0369 | 0.0487 | 0.0329 | 2.60 |
| F a | 0.3127 | 0.4773 | 0.6771 | 0.0160 | 0.0327 | 0.0714 | 0.0400 | 3.16 |
| F a | 0.8204 | 0.8864 | 0.0103 | 0.0122 | 0.0254 | 0.0314 | 0.0230 | 1.82 |
| F a | 0.7794 | 0.0658 | 0.1843 | 0.0144 | 0.0179 | 0.0206 | 0.0176 | 1.39 |
| F a | 0.5620 | 0.7894 | 0.1527 | 0.0125 | 0.0427 | 0.0438 | 0.0330 | 2.61 |
| F a | 0.2421 | 0.8419 | 0.0328 | 0.0144 | 0.0381 | 0.0438 | 0.0321 | 2.53 |
| F a | 0.3307 | 0.5971 | 0.9362 | 0.0188 | 0.0295 | 0.0543 | 0.0342 | 2.70 |
| F a | 0.7402 | 0.3257 | 0.3123 | 0.0111 | 0.0210 | 0.0333 | 0.0218 | 1.72 |
| F a | 0.3696 | 0.1523 | 0.7218 | 0.0096 | 0.0390 | 0.0429 | 0.0305 | 2.41 |
| F a | 0.2611 | 0.7762 | 0.7507 | 0.0194 | 0.0316 | 0.0467 | 0.0326 | 2.57 |
| F a | 0.0340 | 0.2319 | 0.8766 | 0.0098 | 0.0213 | 0.0417 | 0.0242 | 1.91 |
| F a | 0.3610 | 0.1461 | 0.9511 | 0.0119 | 0.0340 | 0.0522 | 0.0327 | 2.58 |
| F a | 0.8005 | 0.6534 | 0.1367 | 0.0154 | 0.0413 | 0.0490 | 0.0352 | 2.78 |
| F a | 0.8864 | 0.8923 | 0.3506 | 0.0115 | 0.0233 | 0.0366 | 0.0238 | 1.88 |
| F a | 0.0711 | 0.9573 | 0.2161 | 0.0117 | 0.0230 | 0.0467 | 0.0272 | 2.14 |
| F a | 0.0065 | 0.4821 | 0.7654 | 0.0128 | 0.0224 | 0.0341 | 0.0231 | 1.82 |
| F a | 0.7249 | 0.3082 | 0.8094 | 0.0114 | 0.0261 | 0.0414 | 0.0263 | 2.07 |
| F a | 0.0177 | 0.2200 | 0.6315 | 0.0115 | 0.0221 | 0.0461 | 0.0266 | 2.10 |
| V a | 0.8836 | 0.2801 | 0.7264 | 0.0084 | 0.0107 | 0.0120 | 0.0104 | 0.82 |
| V a | 0.5555 | 0.2312 | 0.3831 | 0.0079 | 0.0101 | 0.0199 | 0.0126 | 1.00 |
| V a | 0.7627 | 0.8237 | 0.6425 | 0.0108 | 0.0116 | 0.0148 | 0.0124 | 0.98 |
| V a | 0.9007 | 0.3007 | 0.2302 | 0.0078 | 0.0110 | 0.0140 | 0.0109 | 0.86 |
| V a | 0.5451 | 0.2283 | 0.8911 | 0.0082 | 0.0100 | 0.0205 | 0.0129 | 1.02 |
| V a | 0.8255 | 0.8561 | 0.1711 | 0.0116 | 0.0130 | 0.0153 | 0.0133 | 1.05 |
| Sb a | 0.2758 | 0.6586 | 0.6070 | 0.0119 | 0.0156 | 0.0229 | 0.0168 | 1.33 |
| Sb a | 0.3016 | 0.6502 | 0.0909 | 0.0120 | 0.0144 | 0.0237 | 0.0167 | 1.32 |
| Ce a | 0.1394 | 0.0784 | 0.5179 | 0.0082 | 0.0095 | 0.0183 | 0.0120 | 0.95 |
| Ce a | 0.1163 | 0.0620 | 0.0207 | 0.0075 | 0.0094 | 0.0199 | 0.0123 | 0.97 |

| T (K) | Mean U of F | Mean U of V | Mean U of Sb | Mean U of Ce |
| --- | --- | --- | --- | --- |
| 0 | 0.0052 | 0.0018 | 0.0016 | 0.0013 |
| 100 | 0.0110 | 0.0045 | 0.0058 | 0.0043 |
| 200 | 0.0197 | 0.0082 | 0.0112 | 0.0082 |
| 300 | 0.0288 | 0.0121 | 0.0167 | 0.0121 |
| 400 | 0.0381 | 0.0160 | 0.0223 | 0.0161 |
| 600 | 0.0567 | 0.0238 | 0.0333 | 0.0241 |
| 900 | 0.0847 | 0.0356 | 0.0499 | 0.0362 |

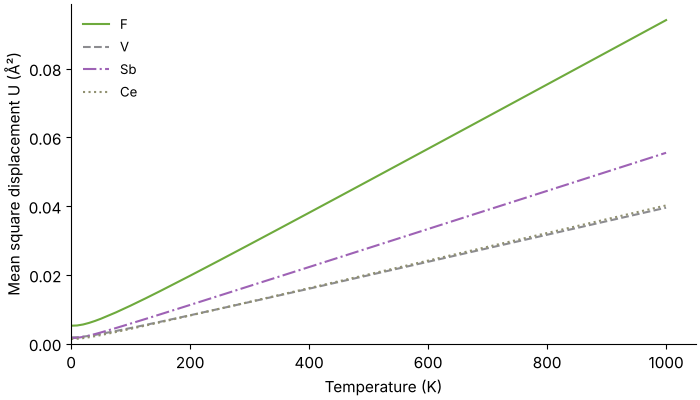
The harmonic mean square displacement along one direction in S9, averaged over directions and over each element's atoms. What remains at 0 K is zero-point motion.

#### The strongest X-ray line, worked through

For 1 −2 0, d = 4.1671 Å, so 2θ = 21.31° and sin θ/λ = 0.1200 per Å. Each element's sum is over its atoms in the calculated cell of 50, and holds their phases and thermal factors.

| Element | f (electrons) | Sum, real part | Imaginary part |
| --- | --- | --- | --- |
| F | 8.03 | 4.600 | 2.183 |
| V | 19.73 | 2.392 | 4.177 |
| Sb | 45.99 | 1.927 | −0.245 |
| Ce | 51.63 | 1.959 | −0.155 |

Adding f times each sum gives |F| = 285.5 electrons. The line's strength is |F|² times the number of equivalent reflections, 2, times the Lorentz and polarisation factor (1 + cos²2θ)/(sin²θ·cos θ) = 55.6. Neutrons have the same form without the factor 1 + cos²2θ.

#### Lines

From 2θ = 3.1° to 70°, 402 distinct reflections reach 1% of the strongest for X-rays or for neutrons. These are the 150 strongest. Reflections that overlap are listed apart.

| h k l | d (Å) | 2θ (°) | Equivalents | X-ray F (electrons) | X-ray strength (strongest = 100) | Neutron F (fm) | Neutron strength (strongest = 100) |
| --- | --- | --- | --- | --- | --- | --- | --- |
| 0 1 0 | 8.1758 | 10.81 | 2 | 71.3 | 24.9 | 4.9 | 2.3 |
| 1 0 0 | 7.2864 | 12.14 | 2 | 103.4 | 41.5 | 14.5 | 16.2 |
| 1 −1 0 | 6.5581 | 13.49 | 2 | 53.6 | 9.0 | 21.7 | 29.1 |
| 1 0 −2 | 5.2779 | 16.78 | 2 | 109.4 | 24.0 | 7.9 | 2.5 |
| 0 0 2 | 5.1745 | 17.12 | 2 | 156.1 | 46.9 | 25.0 | 24.2 |
| 0 1 −2 | 4.8879 | 18.13 | 2 | 84.1 | 12.1 | 26.6 | 24.5 |
| 1 1 0 | 4.7490 | 18.67 | 2 | 135.7 | 29.7 | 26.2 | 22.5 |
| 1 1 −2 | 4.4303 | 20.03 | 2 | 87.6 | 10.7 | 17.6 | 8.9 |
| 1 −2 0 | 4.1671 | 21.31 | 2 | 285.5 | 100.0 | 46.1 | 53.8 |
| 0 2 0 | 4.0879 | 21.72 | 2 | 127.5 | 19.2 | 12.7 | 3.9 |
| 0 1 2 | 3.9916 | 22.25 | 2 | 210.9 | 49.8 | 28.9 | 19.4 |
| 2 −1 0 | 3.8011 | 23.38 | 2 | 106.9 | 11.5 | 15.2 | 4.9 |
| 1 −1 2 | 3.7680 | 23.59 | 2 | 207.6 | 42.7 | 18.3 | 6.9 |
| 2 0 −2 | 3.7237 | 23.88 | 2 | 310.1 | 93.0 | 43.8 | 38.8 |
| 2 0 0 | 3.6432 | 24.41 | 2 | 78.6 | 5.7 | 16.7 | 5.4 |
| 0 2 −2 | 3.6206 | 24.57 | 2 | 204.4 | 38.0 | 31.2 | 18.7 |
| −2 1 2 | 3.6168 | 24.59 | 2 | 94.6 | 8.1 | 12.0 | 2.7 |
| 1 0 2 | 3.6162 | 24.60 | 2 | 209.0 | 39.7 | 26.4 | 13.3 |
| 2 −2 0 | 3.2790 | 27.17 | 2 | 148.7 | 16.3 | 13.6 | 2.9 |
| 1 −2 2 | 3.2562 | 27.37 | 2 | 126.0 | 11.5 | 9.4 | 1.4 |
| −1 2 2 | 3.2350 | 27.55 | 2 | 171.2 | 21.0 | 6.5 | 0.6 |
| 1 2 −2 | 3.2288 | 27.60 | 2 | 178.1 | 22.6 | 14.2 | 3.1 |
| 1 2 0 | 3.1660 | 28.16 | 2 | 130.3 | 11.6 | 19.4 | 5.6 |
| −2 2 2 | 3.0057 | 29.70 | 2 | 124.0 | 9.4 | 9.6 | 1.2 |
| 2 1 0 | 2.9962 | 29.79 | 2 | 245.7 | 36.5 | 35.4 | 16.7 |
| 0 2 2 | 2.9099 | 30.70 | 2 | 106.2 | 6.4 | 12.6 | 2.0 |
| 1 −3 0 | 2.8648 | 31.20 | 2 | 109.1 | 6.5 | 19.6 | 4.7 |
| 1 0 −4 | 2.7988 | 31.95 | 2 | 200.5 | 20.9 | 14.6 | 2.5 |
| 1 1 −4 | 2.7498 | 32.54 | 2 | 76.9 | 3.0 | 27.9 | 8.8 |
| 0 3 0 | 2.7253 | 32.84 | 2 | 28.0 | 0.4 | 29.8 | 9.8 |
| 2 −1 2 | 2.7049 | 33.09 | 2 | 134.3 | 8.7 | 11.6 | 1.5 |
| 0 3 −2 | 2.6666 | 33.58 | 2 | 39.1 | 0.7 | 32.5 | 11.2 |
| 2 0 −4 | 2.6390 | 33.94 | 2 | 126.8 | 7.3 | 8.0 | 0.7 |
| 2 −3 0 | 2.6107 | 34.32 | 2 | 43.5 | 0.8 | 44.1 | 19.8 |
| 1 −3 2 | 2.5983 | 34.49 | 2 | 73.2 | 2.4 | 26.6 | 7.1 |
| 2 −2 2 | 2.5818 | 34.72 | 2 | 78.2 | 2.7 | 33.8 | 11.4 |
| 3 −1 0 | 2.5578 | 35.05 | 2 | 135.0 | 7.8 | 60.7 | 36.2 |
| −1 1 4 | 2.5567 | 35.07 | 2 | 107.7 | 4.9 | 65.2 | 41.7 |
| 2 2 −2 | 2.5546 | 35.10 | 2 | 54.8 | 1.3 | 29.4 | 8.5 |
| −2 1 4 | 2.5128 | 35.70 | 2 | 88.8 | 3.2 | 60.3 | 34.6 |
| 2 1 −4 | 2.5099 | 35.74 | 2 | 33.8 | 0.5 | 29.3 | 8.1 |
| −3 1 3 | 2.4901 | 36.04 | 2 | 16.1 | 0.1 | 28.4 | 7.5 |
| −3 2 2 | 2.4732 | 36.29 | 2 | 97.9 | 3.8 | 64.4 | 38.2 |
| 3 −2 0 | 2.4537 | 36.59 | 2 | 52.5 | 1.1 | 42.5 | 16.4 |
| 1 2 −4 | 2.4487 | 36.67 | 2 | 124.8 | 6.0 | 56.1 | 28.4 |
| 0 2 −4 | 2.4440 | 36.74 | 2 | 136.8 | 7.2 | 31.8 | 9.1 |
| 2 2 −3 | 2.4312 | 36.94 | 2 | 13.9 | 0.1 | 33.1 | 9.8 |
| 3 0 0 | 2.4288 | 36.98 | 2 | 18.1 | 0.1 | 75.6 | 50.8 |
| −1 3 2 | 2.4234 | 37.07 | 2 | 102.3 | 3.9 | 28.0 | 6.9 |
| 1 3 −2 | 2.4196 | 37.13 | 2 | 148.6 | 8.3 | 14.7 | 1.9 |
| −2 3 2 | 2.3914 | 37.58 | 2 | 21.4 | 0.2 | 42.7 | 15.7 |
| 2 2 0 | 2.3745 | 37.86 | 2 | 28.1 | 0.3 | 42.0 | 15.1 |
| 1 2 2 | 2.3682 | 37.96 | 2 | 26.4 | 0.2 | 80.9 | 55.5 |
| 1 3 0 | 2.3243 | 38.71 | 2 | 56.1 | 1.1 | 108.8 | 96.9 |
| 0 1 4 | 2.3233 | 38.73 | 2 | 117.1 | 4.7 | 38.9 | 12.4 |
| −3 2 3 | 2.2929 | 39.26 | 2 | 40.2 | 0.5 | 29.9 | 7.1 |
| 1 −1 4 | 2.2803 | 39.49 | 2 | 28.8 | 0.3 | 51.2 | 20.7 |
| 3 1 −3 | 2.2752 | 39.58 | 2 | 55.0 | 1.0 | 32.0 | 8.1 |
| 2 −3 2 | 2.2746 | 39.59 | 2 | 102.1 | 3.4 | 74.4 | 43.5 |
| 2 1 2 | 2.2374 | 40.28 | 2 | 180.3 | 10.2 | 47.1 | 16.9 |
| −3 1 4 | 2.2281 | 40.45 | 2 | 31.3 | 0.3 | 63.8 | 30.8 |
| 1 0 −5 | 2.2275 | 40.46 | 2 | 64.3 | 1.3 | 31.9 | 7.7 |
| −2 2 4 | 2.2191 | 40.62 | 2 | 130.6 | 5.2 | 96.7 | 70.2 |
| 2 2 −4 | 2.2151 | 40.70 | 2 | 108.1 | 3.6 | 96.7 | 70.1 |
| 1 −2 4 | 2.2047 | 40.90 | 2 | 115.0 | 4.0 | 67.8 | 34.1 |
| −1 2 4 | 2.1915 | 41.16 | 2 | 84.4 | 2.1 | 82.7 | 50.2 |
| 1 0 4 | 2.1884 | 41.22 | 2 | 115.6 | 4.0 | 87.5 | 56.0 |
| 3 −3 0 | 2.1860 | 41.27 | 2 | 97.8 | 2.8 | 77.8 | 44.2 |
| 3 0 1 | 2.1859 | 41.27 | 2 | 21.9 | 0.1 | 32.4 | 7.7 |
| 1 −4 0 | 2.1515 | 41.96 | 2 | 146.6 | 6.2 | 14.5 | 1.5 |
| 3 1 0 | 2.1511 | 41.97 | 2 | 179.5 | 9.2 | 98.4 | 68.7 |
| −3 3 2 | 2.1461 | 42.07 | 2 | 73.6 | 1.5 | 37.3 | 9.8 |
| 0 3 −4 | 2.1257 | 42.49 | 2 | 29.5 | 0.2 | 82.4 | 47.1 |
| 3 1 −4 | 2.1182 | 42.65 | 2 | 164.0 | 7.4 | 79.9 | 44.0 |
| −2 1 5 | 2.0973 | 43.10 | 2 | 60.8 | 1.0 | 28.7 | 5.6 |
| 1 2 −5 | 2.0842 | 43.38 | 2 | 23.4 | 0.1 | 31.2 | 6.5 |
| 2 −4 0 | 2.0835 | 43.39 | 2 | 238.0 | 15.0 | 122.3 | 100.0 |
| 1 3 −4 | 2.0797 | 43.48 | 2 | 57.9 | 0.9 | 99.6 | 66.1 |
| 1 −4 2 | 2.0768 | 43.54 | 2 | 186.9 | 9.2 | 74.6 | 37.0 |
| 0 4 −2 | 2.0633 | 43.84 | 2 | 137.3 | 4.9 | 47.1 | 14.6 |
| −3 2 4 | 2.0603 | 43.91 | 2 | 224.6 | 13.0 | 70.2 | 32.3 |
| 0 4 0 | 2.0439 | 44.28 | 2 | 99.5 | 2.5 | 30.1 | 5.9 |
| 3 −2 2 | 2.0270 | 44.67 | 2 | 50.1 | 0.6 | 60.4 | 23.2 |
| 1 −3 4 | 2.0037 | 45.22 | 2 | 170.2 | 7.0 | 55.2 | 18.9 |
| 0 2 4 | 1.9958 | 45.41 | 2 | 57.8 | 0.8 | 63.2 | 24.7 |
| 1 1 4 | 1.9795 | 45.80 | 2 | 228.1 | 12.2 | 41.6 | 10.5 |
| 4 0 −2 | 1.9704 | 46.03 | 2 | 24.0 | 0.1 | 33.1 | 6.6 |
| 2 −4 2 | 1.9372 | 46.86 | 2 | 178.9 | 7.1 | 40.0 | 9.4 |
| 4 0 −1 | 1.9240 | 47.20 | 2 | 97.9 | 2.1 | 39.5 | 9.0 |
| 2 3 0 | 1.9130 | 47.49 | 2 | 180.2 | 7.0 | 66.3 | 25.2 |
| 4 −1 0 | 1.9099 | 47.57 | 2 | 179.8 | 7.0 | 68.5 | 26.8 |
| 4 −2 0 | 1.9005 | 47.82 | 2 | 11.8 | 0.0 | 32.9 | 6.1 |
| −2 2 5 | 1.8991 | 47.86 | 2 | 67.7 | 1.0 | 34.6 | 6.8 |
| 3 2 −4 | 1.8949 | 47.97 | 2 | 147.2 | 4.6 | 36.3 | 7.4 |
| 2 3 −4 | 1.8939 | 48.00 | 2 | 123.1 | 3.2 | 35.3 | 7.0 |
| 2 −1 4 | 1.8937 | 48.00 | 2 | 248.5 | 13.0 | 58.0 | 18.9 |
| 2 −2 4 | 1.8840 | 48.27 | 2 | 131.1 | 3.6 | 81.2 | 36.7 |
| −4 1 4 | 1.8826 | 48.31 | 2 | 171.2 | 6.1 | 65.7 | 24.0 |
| 3 −4 0 | 1.8819 | 48.32 | 2 | 116.8 | 2.8 | 35.0 | 6.8 |
| 4 0 −4 | 1.8619 | 48.88 | 2 | 204.3 | 8.5 | 66.9 | 24.4 |
| 3 2 0 | 1.8486 | 49.25 | 2 | 131.2 | 3.4 | 54.7 | 16.1 |
| −1 3 4 | 1.8462 | 49.32 | 2 | 127.7 | 3.2 | 35.9 | 6.9 |
| 1 0 −6 | 1.8439 | 49.39 | 2 | 96.5 | 1.8 | 38.3 | 7.9 |
| −3 3 4 | 1.8268 | 49.88 | 2 | 32.8 | 0.2 | 38.3 | 7.7 |
| 1 4 0 | 1.8246 | 49.94 | 2 | 63.6 | 0.8 | 50.8 | 13.6 |
| 4 0 0 | 1.8216 | 50.03 | 2 | 140.0 | 3.8 | 74.4 | 29.0 |
| 4 1 −2 | 1.8129 | 50.29 | 2 | 214.2 | 8.7 | 67.3 | 23.5 |
| 0 4 −4 | 1.8103 | 50.37 | 2 | 178.1 | 6.0 | 43.7 | 9.9 |
| −4 2 4 | 1.8084 | 50.42 | 2 | 137.4 | 3.6 | 42.7 | 9.4 |
| −2 1 6 | 1.7818 | 51.23 | 2 | 109.2 | 2.2 | 47.3 | 11.3 |
| 0 4 2 | 1.7718 | 51.54 | 2 | 81.3 | 1.2 | 48.2 | 11.6 |
| 0 1 −6 | 1.7685 | 51.64 | 2 | 235.7 | 9.9 | 60.9 | 18.5 |
| 1 −4 4 | 1.7613 | 51.87 | 2 | 158.3 | 4.4 | 40.8 | 8.2 |
| 3 0 −6 | 1.7593 | 51.93 | 2 | 227.5 | 9.1 | 50.1 | 12.4 |
| 3 1 2 | 1.7547 | 52.08 | 2 | 175.9 | 5.4 | 42.1 | 8.7 |
| −1 1 6 | 1.7411 | 52.52 | 2 | 204.3 | 7.2 | 45.1 | 9.9 |
| 1 −5 0 | 1.7147 | 53.39 | 2 | 58.2 | 0.6 | 43.5 | 8.9 |
| 2 −5 0 | 1.7052 | 53.71 | 2 | 93.6 | 1.4 | 47.7 | 10.6 |
| 1 −5 2 | 1.7013 | 53.84 | 2 | 127.2 | 2.6 | 48.4 | 10.9 |
| 0 3 4 | 1.6982 | 53.95 | 2 | 154.8 | 3.9 | 36.4 | 6.1 |
| 4 1 0 | 1.6701 | 54.93 | 2 | 124.7 | 2.4 | 38.4 | 6.6 |
| 2 1 4 | 1.6602 | 55.29 | 2 | 53.9 | 0.4 | 42.7 | 8.1 |
| −2 2 6 | 1.6437 | 55.89 | 2 | 103.1 | 1.6 | 48.9 | 10.5 |
| 0 5 0 | 1.6352 | 56.21 | 2 | 196.0 | 5.7 | 47.6 | 9.8 |
| 4 −2 2 | 1.6342 | 56.24 | 2 | 73.6 | 0.8 | 36.1 | 5.6 |
| 1 −1 6 | 1.6036 | 57.42 | 2 | 102.4 | 1.5 | 37.0 | 5.7 |
| 4 2 −4 | 1.5995 | 57.58 | 2 | 94.7 | 1.3 | 49.6 | 10.3 |
| −2 5 2 | 1.5953 | 57.75 | 2 | 184.3 | 4.7 | 69.5 | 20.1 |
| −3 4 4 | 1.5938 | 57.80 | 2 | 81.1 | 0.9 | 51.6 | 11.1 |
| 4 −3 2 | 1.5879 | 58.04 | 2 | 180.5 | 4.5 | 56.3 | 13.1 |
| −4 1 6 | 1.5847 | 58.17 | 2 | 26.7 | 0.1 | 37.7 | 5.8 |
| −5 1 4 | 1.5800 | 58.36 | 2 | 146.2 | 2.9 | 47.8 | 9.4 |
| 5 0 −4 | 1.5478 | 59.69 | 2 | 51.4 | 0.3 | 43.7 | 7.5 |
| 4 0 2 | 1.5433 | 59.88 | 2 | 97.8 | 1.2 | 48.1 | 9.1 |
| 1 −5 4 | 1.5329 | 60.33 | 2 | 55.3 | 0.4 | 57.6 | 12.9 |
| 1 3 4 | 1.5113 | 61.28 | 2 | 123.3 | 1.8 | 39.0 | 5.8 |
| 4 2 0 | 1.4981 | 61.89 | 2 | 125.4 | 1.9 | 48.9 | 9.0 |
| 1 5 0 | 1.4981 | 61.89 | 2 | 115.3 | 1.6 | 42.4 | 6.7 |
| 5 −3 0 | 1.4951 | 62.02 | 2 | 176.3 | 3.7 | 73.2 | 20.0 |
| 2 2 4 | 1.4912 | 62.20 | 2 | 136.9 | 2.2 | 53.9 | 10.8 |
| 1 5 −4 | 1.4910 | 62.22 | 2 | 158.4 | 2.9 | 41.5 | 6.4 |
| −2 3 6 | 1.4821 | 62.63 | 2 | 138.2 | 2.2 | 43.8 | 7.0 |
| −5 3 4 | 1.4799 | 62.73 | 2 | 60.0 | 0.4 | 42.5 | 6.6 |
| 3 4 −2 | 1.4585 | 63.76 | 2 | 115.9 | 1.5 | 58.5 | 12.3 |
| 2 −6 0 | 1.4324 | 65.06 | 2 | 142.5 | 2.2 | 51.7 | 9.3 |
| 2 5 −2 | 1.4152 | 65.95 | 2 | 183.5 | 3.5 | 68.7 | 16.1 |
| 2 1 −8 | 1.4074 | 66.37 | 2 | 217.2 | 4.8 | 111.2 | 41.8 |
| 2 0 −8 | 1.3994 | 66.79 | 2 | 143.2 | 2.1 | 67.6 | 15.3 |
| 1 2 −8 | 1.3703 | 68.41 | 2 | 99.4 | 0.9 | 48.9 | 7.8 |
| 5 2 −4 | 1.3597 | 69.02 | 2 | 13.2 | 0.0 | 44.6 | 6.4 |

### Limits

As a test, six supercells were drawn from the harmonic phonons' own distribution of displacements, with zero-point motion. This is the rms force that the harmonic constants miss in them, as a share of the whole, at the first of 100, 300 and 600 K where it passes 40%. The test's supercell is smaller than the phonons', and has harmonic constants of its own. A large share need not shift an element's mean frequency much.

| T (K) | All atoms of S9 | F | V | Sb | Ce |
| --- | --- | --- | --- | --- | --- |
| 300 | 38% | 42% | 32% | 32% | 41% |
| 600 | 50% | 55% | 43% | 37% | 49% |

Texture, absorption, anomalous scattering and diffuse scattering are left out. No thermal expansion could be calculated for S9, so its cell is the static one, and a warm sample's lines would shift. The neutron pattern is the nuclei's alone, with no magnetic lines. In S9 50% of the rms force at 600 K isn't harmonic, so its values at that temperature and above are rough. For F in S9 42% of the rms force isn't harmonic at 300 K, so that element's motion is rough from there. No separate long-range electric term is added to the phonons, so the splitting of longitudinal from transverse optical modes is missing at Γ and rough near it.

DFT did not finish relaxing S9, so its peaks' angles, and their shifts in the learned potential's cell, are for a cell that isn't at DFT's minimum.

## Local structure and the atoms' vibrations of polymorph S9

The phonons here are calculated in the learned interatomic potential that was used for the structure search.

Total scattering and X-ray absorption fine structure see distances between atoms, blurred by vibration. Neighbours tend to move together, so the blur is less than their separate motions would give. For two atoms joined by the unit vector d, the mean square relative displacement is σ² = d·U₁·d + d·U₂·d − 2⟨(d·u₁)(d·u₂)⟩, where U is an atom's own mean square displacement and the last term is summed over all the phonons with their phases.

### Polymorph S9

The phonons are the learned potential's, from a supercell of 3050 atoms and a mesh of 8×8×6 wave vectors. Distances are those of its static structure, with no thermal expansion.

#### Near contacts

Each row is a set of contacts that symmetry makes equal, in the first shell of its two elements. Two elements are listed if their shortest distance is within 1.25 times the larger of their nearest-neighbour distances. A shell ends at the widest gap in their distances that begins within 1.35 times the shortest. σ² is in Å². The last column is the share of the two atoms' separate motion at 300 K that their moving together removes.

| Pair | Length (Å) | In the primitive cell | σ² at 20 K | σ² at 100 K | σ² at 200 K | σ² at 300 K | σ² at 450 K | σ² at 600 K | Correlation |
| --- | --- | --- | --- | --- | --- | --- | --- | --- | --- |
| V–F | 1.674 | 1 | 0.0015 | 0.0015 | 0.0015 | 0.0016 | 0.0017 | 0.0020 | 95% |
| V–F | 1.678 | 1 | 0.0015 | 0.0015 | 0.0015 | 0.0016 | 0.0018 | 0.0020 | 94% |
| V–F | 1.681 | 1 | 0.0015 | 0.0015 | 0.0015 | 0.0016 | 0.0018 | 0.0020 | 95% |
| V–F | 1.701 | 1 | 0.0016 | 0.0016 | 0.0017 | 0.0018 | 0.0020 | 0.0024 | 93% |
| V–F | 1.703 | 1 | 0.0017 | 0.0017 | 0.0017 | 0.0018 | 0.0021 | 0.0025 | 93% |
| V–F | 1.708 | 1 | 0.0016 | 0.0016 | 0.0016 | 0.0017 | 0.0019 | 0.0022 | 96% |
| V–F | 1.709 | 1 | 0.0016 | 0.0016 | 0.0016 | 0.0017 | 0.0019 | 0.0022 | 96% |
| V–F | 1.727 | 1 | 0.0016 | 0.0016 | 0.0017 | 0.0018 | 0.0020 | 0.0024 | 95% |
| V–F | 1.729 | 1 | 0.0017 | 0.0017 | 0.0017 | 0.0018 | 0.0021 | 0.0024 | 95% |
| V–F | 1.815 | 1 | 0.0020 | 0.0020 | 0.0021 | 0.0024 | 0.0029 | 0.0035 | 91% |
| V–F | 1.824 | 1 | 0.0021 | 0.0021 | 0.0023 | 0.0026 | 0.0032 | 0.0039 | 90% |
| V–F | 1.853 | 1 | 0.0022 | 0.0023 | 0.0024 | 0.0027 | 0.0034 | 0.0042 | 86% |
| V–F | 1.855 | 1 | 0.0022 | 0.0022 | 0.0023 | 0.0026 | 0.0032 | 0.0040 | 88% |
| V–F | 1.855 | 1 | 0.0022 | 0.0023 | 0.0024 | 0.0027 | 0.0034 | 0.0042 | 89% |
| V–F | 1.856 | 1 | 0.0022 | 0.0022 | 0.0024 | 0.0027 | 0.0033 | 0.0040 | 90% |
| V–F | 1.856 | 1 | 0.0022 | 0.0022 | 0.0024 | 0.0027 | 0.0033 | 0.0041 | 86% |
| V–F | 1.860 | 1 | 0.0022 | 0.0022 | 0.0024 | 0.0028 | 0.0035 | 0.0043 | 87% |
| V–F | 1.862 | 1 | 0.0022 | 0.0022 | 0.0024 | 0.0027 | 0.0034 | 0.0042 | 89% |
| V–F | 1.865 | 1 | 0.0023 | 0.0023 | 0.0025 | 0.0028 | 0.0035 | 0.0043 | 87% |
| V–F | 1.870 | 1 | 0.0023 | 0.0024 | 0.0025 | 0.0029 | 0.0036 | 0.0045 | 85% |
| V–F | 1.870 | 1 | 0.0023 | 0.0023 | 0.0025 | 0.0029 | 0.0037 | 0.0046 | 87% |
| V–F | 1.872 | 1 | 0.0023 | 0.0023 | 0.0025 | 0.0029 | 0.0037 | 0.0046 | 84% |
| V–F | 1.872 | 1 | 0.0024 | 0.0024 | 0.0026 | 0.0030 | 0.0038 | 0.0048 | 84% |
| V–F | 1.878 | 1 | 0.0023 | 0.0024 | 0.0026 | 0.0031 | 0.0039 | 0.0049 | 86% |
| V–F | 1.886 | 1 | 0.0026 | 0.0026 | 0.0029 | 0.0035 | 0.0045 | 0.0056 | 86% |
| V–F | 1.887 | 1 | 0.0024 | 0.0025 | 0.0027 | 0.0032 | 0.0041 | 0.0051 | 83% |
| V–F | 1.896 | 1 | 0.0026 | 0.0026 | 0.0030 | 0.0035 | 0.0046 | 0.0057 | 85% |
| V–F | 1.937 | 1 | 0.0029 | 0.0030 | 0.0036 | 0.0044 | 0.0059 | 0.0075 | 85% |
| V–F | 1.949 | 1 | 0.0029 | 0.0031 | 0.0036 | 0.0045 | 0.0060 | 0.0077 | 85% |
| V–F | 1.992 | 1 | 0.0029 | 0.0033 | 0.0041 | 0.0051 | 0.0070 | 0.0090 | 73% |
| V–F | 1.995 | 1 | 0.0029 | 0.0032 | 0.0039 | 0.0049 | 0.0067 | 0.0086 | 80% |
| V–F | 1.996 | 1 | 0.0028 | 0.0029 | 0.0034 | 0.0042 | 0.0056 | 0.0071 | 85% |
| V–F | 1.997 | 1 | 0.0029 | 0.0031 | 0.0038 | 0.0047 | 0.0064 | 0.0081 | 79% |
| V–F | 2.000 | 1 | 0.0029 | 0.0032 | 0.0039 | 0.0049 | 0.0066 | 0.0085 | 75% |
| V–F | 2.001 | 1 | 0.0028 | 0.0030 | 0.0037 | 0.0047 | 0.0063 | 0.0080 | 83% |
| V–F | 2.027 | 1 | 0.0032 | 0.0035 | 0.0044 | 0.0056 | 0.0076 | 0.0098 | 80% |
| Sb–F | 1.840 | 1 | 0.0014 | 0.0014 | 0.0015 | 0.0016 | 0.0018 | 0.0021 | 96% |
| Sb–F | 1.846 | 1 | 0.0015 | 0.0015 | 0.0015 | 0.0016 | 0.0019 | 0.0022 | 97% |
| Sb–F | 1.847 | 1 | 0.0015 | 0.0015 | 0.0015 | 0.0016 | 0.0019 | 0.0022 | 96% |
| Sb–F | 1.849 | 1 | 0.0015 | 0.0015 | 0.0015 | 0.0016 | 0.0019 | 0.0022 | 97% |
| Sb–F | 1.855 | 1 | 0.0015 | 0.0015 | 0.0015 | 0.0016 | 0.0019 | 0.0022 | 94% |
| Sb–F | 1.857 | 1 | 0.0015 | 0.0015 | 0.0015 | 0.0016 | 0.0019 | 0.0023 | 94% |
| Sb–F | 1.862 | 1 | 0.0015 | 0.0016 | 0.0016 | 0.0017 | 0.0020 | 0.0024 | 95% |
| Sb–F | 1.863 | 1 | 0.0015 | 0.0016 | 0.0016 | 0.0017 | 0.0021 | 0.0025 | 95% |
| Sb–F | 1.937 | 1 | 0.0019 | 0.0019 | 0.0020 | 0.0023 | 0.0028 | 0.0034 | 93% |
| Sb–F | 1.938 | 1 | 0.0019 | 0.0019 | 0.0020 | 0.0023 | 0.0028 | 0.0035 | 93% |
| Sb–F | 1.966 | 1 | 0.0020 | 0.0020 | 0.0023 | 0.0026 | 0.0033 | 0.0042 | 90% |
| Sb–F | 1.969 | 1 | 0.0020 | 0.0021 | 0.0022 | 0.0026 | 0.0033 | 0.0041 | 90% |
| Ce–F | 2.309 | 1 | 0.0026 | 0.0029 | 0.0038 | 0.0049 | 0.0067 | 0.0087 | 80% |
| Ce–F | 2.320 | 1 | 0.0029 | 0.0033 | 0.0044 | 0.0058 | 0.0082 | 0.0106 | 78% |
| Ce–F | 2.321 | 1 | 0.0027 | 0.0030 | 0.0039 | 0.0050 | 0.0069 | 0.0089 | 81% |
| Ce–F | 2.323 | 1 | 0.0026 | 0.0029 | 0.0037 | 0.0048 | 0.0066 | 0.0085 | 77% |
| Ce–F | 2.324 | 1 | 0.0026 | 0.0029 | 0.0037 | 0.0048 | 0.0066 | 0.0086 | 76% |
| Ce–F | 2.347 | 1 | 0.0029 | 0.0032 | 0.0042 | 0.0055 | 0.0076 | 0.0099 | 79% |
| Ce–F | 2.352 | 1 | 0.0031 | 0.0034 | 0.0043 | 0.0057 | 0.0079 | 0.0102 | 82% |
| Ce–F | 2.365 | 1 | 0.0029 | 0.0033 | 0.0043 | 0.0057 | 0.0079 | 0.0102 | 75% |
| Ce–F | 2.366 | 1 | 0.0028 | 0.0033 | 0.0045 | 0.0059 | 0.0083 | 0.0108 | 75% |
| Ce–F | 2.378 | 1 | 0.0030 | 0.0035 | 0.0047 | 0.0063 | 0.0088 | 0.0115 | 72% |
| Ce–F | 2.387 | 1 | 0.0029 | 0.0035 | 0.0049 | 0.0065 | 0.0092 | 0.0119 | 69% |
| Ce–F | 2.402 | 1 | 0.0028 | 0.0033 | 0.0046 | 0.0061 | 0.0085 | 0.0110 | 78% |
| Ce–F | 2.450 | 1 | 0.0032 | 0.0039 | 0.0055 | 0.0074 | 0.0105 | 0.0137 | 75% |
| Ce–F | 2.527 | 1 | 0.0052 | 0.0071 | 0.0113 | 0.0160 | 0.0234 | 0.0309 | 61% |
| Ce–F | 2.586 | 1 | 0.0056 | 0.0088 | 0.0147 | 0.0212 | 0.0311 | 0.0412 | 42% |

Where a shell is narrow, a measurement sees its thermal σ² and the static variance of its lengths added together. By kind, and split at any gap of over 0.2 Å, these are:

| Pair | Contacts in the primitive cell | Mean length (Å) | Static variance (Å²) | Thermal σ² at 20 K (Å²) | At 300 K | Range of lengths (Å) | Range of σ² at 300 K |
| --- | --- | --- | --- | --- | --- | --- | --- |
| V–F | 36 | 1.854 | 0.0108 | 0.0023 | 0.0031 | 1.674 to 2.027 | 0.0016 to 0.0056 |
| Sb–F | 12 | 1.886 | 0.0023 | 0.0016 | 0.0019 | 1.840 to 1.969 | 0.0016 to 0.0026 |
| Ce–F | 15 | 2.384 | 0.0060 | 0.0032 | 0.0074 | 2.309 to 2.586 | 0.0048 to 0.0212 |

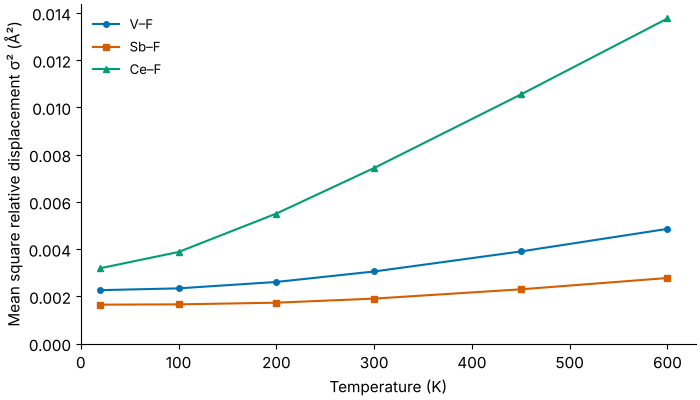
The mean σ² of each kind of near contact in S9. A stiff bond has a small value that rises slowly.

#### Pair distribution

Every pair within 13.5 Å adds a Gaussian of variance σ² at its distance. With ρᵢⱼ(r) the pairs of two elements per Å and per atom, each counted from both of its atoms, ρ the atoms per Å³ and w an element's weight, G(r) = Σ wᵢ·wⱼ·ρᵢⱼ(r)/(⟨w⟩²·r) − 4πr·ρ. Here ρ = 1/14.265. For X-rays w is taken as the atomic number, and for neutrons it is the natural element's scattering length in pymatgen's table. That length is negative for V, whose pairs with the other elements give negative peaks. At 300 K, in 1/Å²:

| r (Å) | X-rays | neutrons |
| --- | --- | --- |
| 1.20 | −1.06 | −1.06 |
| 1.30 | −1.15 | −1.15 |
| 1.40 | −1.23 | −1.23 |
| 1.50 | −1.32 | −1.32 |
| 1.60 | −1.25 | −1.42 |
| 1.70 | 0.42 | −1.67 |
| 1.80 | 1.94 | −0.71 |
| 1.90 | 3.71 | −0.31 |
| 2.00 | 0.25 | −1.34 |
| 2.10 | −1.51 | −1.85 |
| 2.20 | −1.42 | −1.67 |
| 2.30 | 0.44 | −0.56 |
| 2.40 | 0.76 | 0.82 |
| 2.50 | 0.02 | 2.95 |
| 2.60 | 0.08 | 4.92 |
| 2.70 | −0.33 | 4.16 |
| 2.80 | −1.13 | 1.89 |
| 2.90 | −1.64 | 0.44 |
| 3.00 | −1.86 | −0.15 |
| 3.10 | −2.01 | −0.59 |
| 3.20 | −2.12 | −1.01 |
| 3.30 | −2.10 | −1.24 |
| 3.40 | −1.85 | −1.20 |
| 3.50 | −1.39 | −1.15 |
| 3.60 | −0.53 | −0.76 |
| 3.70 | 0.46 | −0.39 |
| 3.80 | 0.73 | −0.21 |
| 3.90 | 0.19 | −0.71 |
| 4.00 | 0.27 | −1.09 |
| 4.10 | 2.13 | −1.05 |
| 4.20 | 2.96 | −0.83 |
| 4.30 | 1.31 | −0.57 |
| 4.40 | 0.64 | −0.25 |
| 4.50 | 0.74 | 0.12 |
| 4.60 | 0.84 | 0.43 |
| 4.70 | 0.79 | 0.73 |
| 4.80 | 0.69 | 1.11 |
| 4.90 | 0.57 | 1.40 |
| 5.00 | 0.38 | 1.41 |
| 5.10 | 0.04 | 1.12 |
| 5.20 | −0.38 | 0.73 |
| 5.30 | −0.68 | 0.38 |
| 5.40 | −0.67 | 0.15 |
| 5.50 | −0.33 | −0.02 |
| 5.60 | 0.03 | −0.22 |
| 5.70 | 0.21 | −0.40 |
| 5.80 | 0.15 | −0.56 |
| 5.90 | 0.14 | −0.59 |
| 6.00 | 0.24 | −0.47 |
| 6.10 | 0.31 | −0.26 |
| 6.20 | 0.20 | −0.13 |
| 6.30 | −0.13 | −0.16 |
| 6.40 | −0.35 | −0.21 |
| 6.50 | −0.37 | −0.25 |
| 6.60 | −0.38 | −0.28 |
| 6.70 | −0.64 | −0.29 |
| 6.80 | −1.06 | −0.29 |
| 6.90 | −1.17 | −0.24 |
| 7.00 | −0.94 | −0.15 |
| 7.10 | −0.72 | 0.00 |
| 7.20 | −0.59 | 0.23 |
| 7.30 | −0.30 | 0.51 |
| 7.40 | 0.20 | 0.71 |
| 7.50 | 0.57 | 0.76 |
| 7.60 | 0.54 | 0.64 |
| 7.70 | 0.04 | 0.35 |
| 7.80 | −0.44 | 0.00 |
| 7.90 | −0.31 | −0.28 |
| 8.00 | 0.12 | −0.39 |

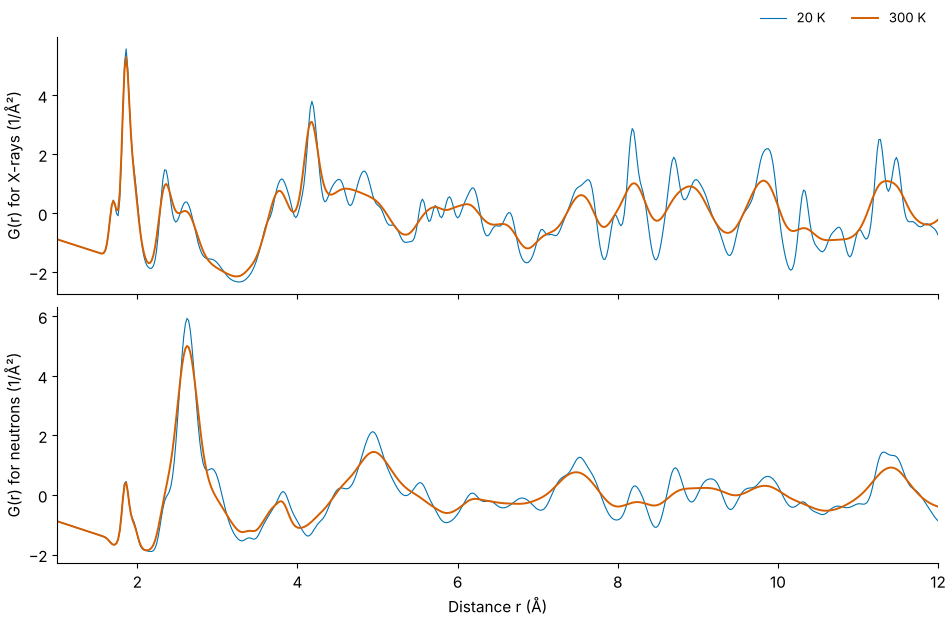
The reduced pair distribution function of S9 at 20 and 300 K, weighted for X-rays and for neutrons. The peaks' widths come from harmonic vibration alone, with no instrument's blur.

#### Kinetic energies and isotopes

An atom's kinetic energy K is half of its share of every mode's energy, and its mean force constant is its mass times its mean square angular frequency. K exceeds the classical 3kT/2 by an amount that, when hot, goes as the force constant over the mass, so among one element's sites the stiffest draws the heavy isotopes most. Modes too soft to count elsewhere are given their classical energy here. For a nominal isotope one unit heavier than the element's mean mass m, whether or not it has one, ln β = (K/kT − 3/2)/(m + 1), to first order in the mass. For the first site below at 300 K that is (49.772/25.852 − 1.5)/(19.00 + 1) = 21.27×10⁻³. Between two phases at equilibrium the difference of their 1000 ln β is the vibrational part of the fractionation, per thousand. In the heaviest elements the nucleus's size matters more.

| Element | Atoms | Nearest neighbour (Å) | K at 20 K (meV) | K at 300 K | K at 600 K | Force constant (N/m) | 1000 ln β at 300 K | At 600 K |
| --- | --- | --- | --- | --- | --- | --- | --- | --- |
| F | 1 | 1.709 | 29.939 | 49.772 | 83.720 | 194 | 21.27 | 5.96 |
| F | 1 | 1.729 | 29.540 | 49.351 | 83.427 | 184 | 20.45 | 5.68 |
| F | 1 | 1.857 | 30.412 | 49.508 | 83.447 | 184 | 20.75 | 5.70 |
| F | 1 | 1.862 | 29.281 | 49.075 | 83.203 | 176 | 19.92 | 5.46 |
| F | 1 | 1.856 | 28.736 | 47.349 | 82.125 | 141 | 16.58 | 4.42 |
| F | 1 | 1.886 | 29.826 | 47.587 | 82.221 | 144 | 17.04 | 4.51 |
| F | 1 | 1.701 | 30.869 | 49.946 | 83.790 | 196 | 21.60 | 6.03 |
| F | 1 | 1.938 | 29.063 | 47.596 | 82.249 | 145 | 17.06 | 4.54 |
| F | 1 | 1.847 | 32.155 | 50.324 | 83.915 | 199 | 22.33 | 6.15 |
| F | 1 | 1.872 | 29.487 | 47.969 | 82.478 | 152 | 17.78 | 4.76 |
| F | 1 | 1.855 | 26.875 | 46.895 | 81.906 | 135 | 15.70 | 4.21 |
| F | 1 | 1.846 | 30.723 | 49.891 | 83.686 | 192 | 21.50 | 5.93 |
| F | 1 | 1.870 | 27.520 | 46.700 | 81.763 | 130 | 15.32 | 4.07 |
| F | 1 | 1.887 | 29.750 | 47.964 | 82.459 | 151 | 17.77 | 4.74 |
| F | 1 | 1.703 | 29.393 | 49.356 | 83.458 | 186 | 20.46 | 5.71 |
| F | 1 | 1.969 | 31.864 | 48.702 | 82.826 | 162 | 19.20 | 5.10 |
| F | 1 | 1.896 | 26.313 | 46.092 | 81.432 | 119 | 14.15 | 3.75 |
| F | 1 | 1.674 | 31.372 | 50.820 | 84.411 | 218 | 23.29 | 6.63 |
| F | 1 | 1.853 | 27.020 | 46.696 | 81.780 | 130 | 15.31 | 4.08 |
| F | 1 | 1.865 | 28.294 | 47.227 | 82.061 | 139 | 16.34 | 4.36 |
| F | 1 | 1.708 | 29.982 | 49.840 | 83.764 | 196 | 21.40 | 6.00 |
| F | 1 | 1.727 | 29.243 | 49.327 | 83.427 | 185 | 20.40 | 5.68 |
| F | 1 | 1.855 | 30.407 | 49.548 | 83.478 | 185 | 20.83 | 5.73 |
| F | 1 | 1.863 | 30.076 | 49.267 | 83.300 | 179 | 20.29 | 5.55 |
| F | 1 | 1.824 | 29.355 | 48.058 | 82.549 | 155 | 17.95 | 4.83 |
| F | 1 | 1.937 | 30.889 | 47.903 | 82.371 | 148 | 17.65 | 4.66 |
| F | 1 | 1.966 | 29.806 | 48.131 | 82.553 | 154 | 18.09 | 4.83 |
| F | 1 | 1.937 | 28.635 | 47.616 | 82.278 | 146 | 17.10 | 4.57 |
| F | 1 | 1.840 | 32.212 | 50.552 | 84.063 | 204 | 22.77 | 6.29 |
| F | 1 | 1.860 | 30.433 | 48.433 | 82.738 | 160 | 18.68 | 5.01 |
| F | 1 | 1.856 | 26.678 | 46.821 | 81.867 | 133 | 15.56 | 4.17 |
| F | 1 | 1.849 | 31.126 | 49.838 | 83.640 | 190 | 21.39 | 5.88 |
| F | 1 | 1.872 | 27.376 | 46.581 | 81.694 | 127 | 15.09 | 4.00 |
| F | 1 | 1.855 | 26.320 | 46.529 | 81.696 | 128 | 14.99 | 4.00 |
| F | 1 | 1.681 | 30.202 | 50.489 | 84.219 | 212 | 22.65 | 6.44 |
| F | 1 | 1.862 | 28.962 | 47.450 | 82.169 | 142 | 16.77 | 4.46 |
| F | 1 | 1.815 | 29.734 | 48.285 | 82.670 | 158 | 18.39 | 4.95 |
| F | 1 | 1.678 | 31.592 | 50.848 | 84.410 | 218 | 23.35 | 6.63 |
| F | 1 | 1.878 | 29.723 | 48.022 | 82.499 | 153 | 17.88 | 4.78 |
| F | 1 | 1.870 | 27.813 | 47.084 | 81.987 | 137 | 16.07 | 4.29 |
| V | 1 | 1.678 | 35.456 | 51.532 | 84.547 | 586 | 9.50 | 2.60 |
| V | 1 | 1.709 | 34.342 | 51.376 | 84.525 | 586 | 9.38 | 2.59 |
| V | 1 | 1.701 | 34.252 | 51.301 | 84.459 | 580 | 9.33 | 2.57 |
| V | 1 | 1.674 | 35.646 | 51.774 | 84.698 | 599 | 9.68 | 2.66 |
| V | 1 | 1.708 | 34.300 | 51.351 | 84.515 | 586 | 9.36 | 2.59 |
| V | 1 | 1.681 | 35.366 | 52.128 | 84.936 | 620 | 9.94 | 2.75 |
| Sb | 1 | 1.847 | 23.269 | 46.588 | 81.847 | 859 | 2.46 | 0.68 |
| Sb | 1 | 1.840 | 23.464 | 46.630 | 81.871 | 865 | 2.47 | 0.68 |
| Ce | 1 | 2.309 | 13.298 | 40.790 | 78.585 | 230 | 0.55 | 0.14 |
| Ce | 1 | 2.320 | 13.054 | 40.659 | 78.516 | 215 | 0.52 | 0.13 |

### Limits

As a test, six supercells were drawn from the harmonic phonons' own distribution of displacements, with zero-point motion. This is the rms force that the harmonic constants miss in them, as a share of the whole, at the first of 100, 300 and 600 K where it passes 40%. The test's supercell is smaller than the phonons', and has harmonic constants of its own. A large share need not shift an element's mean frequency much.

| T (K) | All atoms of S9 | F | V | Sb | Ce |
| --- | --- | --- | --- | --- | --- |
| 300 | 38% | 42% | 32% | 32% | 41% |
| 600 | 50% | 55% | 43% | 37% | 49% |

The motion is harmonic, so the peaks are symmetric. These values have no error bar of their own. The potential has no spins, so magnetic order, its heat capacity and its coupling to the lattice are left out. In S9 50% of the rms force at 600 K isn't harmonic, so its values at that temperature and above are rough. For F in S9 42% of the rms force isn't harmonic at 300 K, so that element's motion is rough from there. No separate long-range electric term is added to the phonons, so the splitting of longitudinal from transverse optical modes is missing at Γ and rough near it.
